# Simulated properties of ZnSb12O19, polymorph S153

The nominal charges in ZnSb12O19 are Zn +2, Sb +3 and O -2. A structure search gave the polymorphs and their orderings their names. “The learned potential” is the interatomic potential of that search. Our DFT code, like VASP, is a plane-wave DFT code. These logs supplement a report on the compound, whose other calculations supply the inputs that aren't derived here.

S153, an ordered state, as relaxed in r²SCAN+rVV10 with no U, in fractional coordinates:
P1; a 7.062, b 7.777, c 20.424, α 86.4, β 88.1, γ 88.3
Zn 0.933 0.769 0.767
Zn 0.904 0.248 0.244
Sb 0.363 0.265 0.533
Sb 0.400 0.941 0.708
Sb 0.981 0.484 0.881
Sb 0.855 0.077 0.643
Sb 0.734 0.523 0.650
Sb 0.658 0.261 0.996
Sb 0.794 0.140 0.811
Sb 0.238 0.499 0.721
Sb 0.204 0.707 0.546
Sb 0.197 0.027 0.894
Sb 0.508 0.623 0.842
Sb 0.744 0.819 0.986
Sb 0.259 0.771 0.046
Sb 0.387 0.440 0.208
Sb 0.978 0.003 0.368
Sb 0.840 0.556 0.143
Sb 0.709 0.988 0.141
Sb 0.688 0.788 0.491
Sb 0.844 0.605 0.313
Sb 0.238 0.998 0.209
Sb 0.167 0.235 0.045
Sb 0.274 0.549 0.389
Sb 0.494 0.113 0.337
Sb 0.856 0.367 0.491
O 0.213 0.814 0.953
O 0.064 0.163 0.961
O 0.608 0.036 0.960
O 0.640 0.231 0.536
O 0.361 0.497 0.566
O 0.916 0.462 0.575
O 0.947 0.614 0.694
O 0.717 0.367 0.909
O 0.630 0.935 0.650
O 0.391 0.336 0.998
O 0.008 0.299 0.817
O 0.751 0.277 0.687
O 0.932 0.007 0.736
O 0.499 0.481 0.767
O 0.159 0.623 0.802
O 0.315 0.726 0.676
O 0.793 0.632 0.832
O 0.946 0.961 0.864
O 0.526 0.847 0.787
O 0.346 0.331 0.438
O 0.102 0.621 0.465
O 0.683 0.553 0.459
O 0.536 0.724 0.044
O 0.293 0.011 0.068
O 0.871 0.899 0.063
O 0.933 0.085 0.176
O 0.724 0.882 0.400
O 0.651 0.385 0.175
O 0.412 0.823 0.493
O 0.010 0.804 0.310
O 0.730 0.752 0.186
O 0.967 0.494 0.229
O 0.502 0.009 0.252
O 0.133 0.117 0.287
O 0.286 0.238 0.169
O 0.776 0.163 0.326
O 0.037 0.456 0.358
O 0.442 0.356 0.298
Zn has 4 O at 1.92–2.08 Å; Sb has 3 or 4 O at 1.94–2.34 Å.
By those neighbours, no two Zn share an anion; the Sb polyhedra share corners with one another and form a three-dimensional network. All the bonds between cations and anions together form a three-dimensional network.

A calculation below may use another cell or other axes, or relax the structure again.

## Charges and bonding of ZnSb12O19 in polymorph S153

It is one ordered structure, in space group P1.

Bader's analysis divides space at the surfaces across which the electron density has no gradient, so that each nucleus has a basin. The basins were found in the density of all electrons, rebuilt from the projector-augmented waves, with the weights of Yu and Trinkle in critic2. The smooth valence density was then added up in them, since a grid can't resolve the cusps at the nuclei.

The cell has 64 atoms, and these vectors in Å, which fix the axes x, y and z and all fractional coordinates: a₁ = (7.0624, -0.0117, -0.0046); a₂ = (0.2411, 7.7731, -0.0146); a₃ = (0.6805, 1.2874, 20.3719). The density is that of r²SCAN+rVV10 in VASP at 600 eV, on a 3×2×1 mesh of k-points, and is tabulated on a grid of 120×144×360 points.

```
       N       E                     dE             d eps       ncg     rms          rms(c)
DAV:   1    -0.932839628741E+03   -0.93284E+03   -0.14469E+01  5520   0.305E+01    0.338E+00
DAV:   2    -0.932994223497E+03   -0.15459E+00   -0.20299E+00  5624   0.166E+01    0.174E+00
DAV:   3    -0.933027103867E+03   -0.32880E-01   -0.54130E-01  5824   0.745E+00    0.105E+00
DAV:   4    -0.933041452244E+03   -0.14348E-01   -0.14174E-01  5800   0.308E+00    0.779E-01
DAV:   5    -0.933043749578E+03   -0.22973E-02   -0.32092E-02  5568   0.150E+00    0.583E-01
DAV:   6    -0.933043016145E+03    0.73343E-03   -0.20980E-02  5824   0.152E+00    0.154E-01
DAV:   7    -0.933043348923E+03   -0.33278E-03   -0.67061E-03  5496   0.956E-01    0.724E-02
DAV:   8    -0.933043513304E+03   -0.16438E-03   -0.28474E-03  4896   0.513E-01    0.491E-02
DAV:   9    -0.933043622700E+03   -0.10940E-03   -0.11077E-03  4240   0.204E-01    0.185E-02
DAV:  10    -0.933043624662E+03   -0.19623E-05   -0.37401E-04  3352   0.141E-01    0.884E-03
DAV:  11    -0.933043631808E+03   -0.71458E-05   -0.16152E-04  2864   0.904E-02
   1 F= -.93304363E+03 E0= -.93304363E+03  d E =-.953741E-24
```

This is critic2's table, with the atoms in order of atomic number. Volumes are in bohr³, each of 0.14818 Å³. The last column has the valence electrons in each basin, and the columns cp, ncp and mult, which label the sites, aren't used. Nor are Pop and Lap, the sums of the whole density and its Laplacian, which the cusps spoil.

```
* Integrated atomic properties
# Integrable properties 1 to 4
# Id   cp   ncp   Name  Z   mult     Volume            Pop             Lap          electrons
  1    1    1      O    8   --   1.08397063E+02  9.28305585E+00  2.49001790E-01  7.28893257E+00
  2    2    2      O    8   --   9.44592752E+01  9.29479812E+00 -1.00048180E-01  7.30059821E+00
  3    3    3      O    8   --   1.03922334E+02  9.30815515E+00  3.76657089E-02  7.26853780E+00
  4    4    4      O    8   --   1.09990471E+02  9.30837894E+00  2.28951358E-01  7.29959920E+00
  5    5    5      O    8   --   1.01606958E+02  9.27388561E+00  8.37677105E-02  7.28699522E+00
  6    6    6      O    8   --   9.86560726E+01  9.31818139E+00 -1.03717034E-01  7.30198714E+00
  7    7    7      O    8   --   9.87614629E+01  9.26247488E+00 -3.48706494E-01  7.28117576E+00
  8    8    8      O    8   --   1.00021601E+02  9.33739909E+00  8.18917559E-02  7.28673466E+00
  9    9    9      O    8   --   1.08886158E+02  9.27483272E+00 -3.29690854E-01  7.27992435E+00
  10   10   10     O    8   --   1.21583906E+02  9.27049550E+00 -5.95543333E-01  7.27624735E+00
  11   11   11     O    8   --   1.02751964E+02  9.34523432E+00  8.05842835E-03  7.28338419E+00
  12   12   12     O    8   --   1.04865422E+02  9.32385370E+00 -3.95574407E-01  7.27724974E+00
  13   13   13     O    8   --   9.41971381E+01  9.32247380E+00 -3.54165470E-01  7.27859153E+00
  14   14   14     O    8   --   1.10694477E+02  9.30778201E+00  5.13729587E-02  7.27614787E+00
  15   15   15     O    8   --   8.89942024E+01  9.29311420E+00 -4.82801857E-02  7.29262590E+00
  16   16   16     O    8   --   9.79210916E+01  9.27817019E+00 -1.90224462E-01  7.29085607E+00
  17   17   17     O    8   --   8.40812862E+01  9.30216887E+00 -1.03177846E+00  7.27681812E+00
  18   18   18     O    8   --   9.42932824E+01  9.25445259E+00  6.61847893E-02  7.27381083E+00
  19   19   19     O    8   --   1.03584692E+02  9.30628653E+00 -4.59333656E-01  7.29986051E+00
  20   20   20     O    8   --   1.06321078E+02  9.26167278E+00  2.39391245E-01  7.28088347E+00
  21   21   21     O    8   --   9.38551681E+01  9.29303976E+00 -3.59936570E-01  7.30826954E+00
  22   22   22     O    8   --   9.95857348E+01  9.28404390E+00 -5.76526975E-02  7.26782175E+00
  23   23   23     O    8   --   1.12221967E+02  9.30347055E+00 -1.16943206E+00  7.29801446E+00
  24   24   24     O    8   --   9.45606607E+01  9.28612592E+00 -8.93951359E-01  7.28924840E+00
  25   25   25     O    8   --   9.62371135E+01  9.26991038E+00  2.87949803E-02  7.29875320E+00
  26   26   26     O    8   --   9.70712624E+01  9.29619738E+00 -8.79707740E-02  7.27418419E+00
  27   27   27     O    8   --   1.03066164E+02  9.38752297E+00 -1.66276791E-01  7.29345380E+00
  28   28   28     O    8   --   1.01414185E+02  9.29414031E+00  1.37784272E-01  7.28698120E+00
  29   29   29     O    8   --   1.19617913E+02  9.25804678E+00  1.99443639E-01  7.28558627E+00
  30   30   30     O    8   --   1.06423879E+02  9.27637048E+00  3.85584242E-03  7.28143307E+00
  31   31   31     O    8   --   1.07007722E+02  9.25148919E+00 -9.86547542E-02  7.26393930E+00
  32   32   32     O    8   --   9.27116619E+01  9.29328559E+00  1.44973773E-02  7.27005724E+00
  33   33   33     O    8   --   1.09240499E+02  9.27645447E+00  3.40761821E-03  7.29346722E+00
  34   34   34     O    8   --   8.40538231E+01  9.31332053E+00  3.04869359E-01  7.28553029E+00
  35   35   35     O    8   --   9.59848446E+01  9.27737140E+00 -7.56354643E-01  7.28557602E+00
  36   36   36     O    8   --   9.51374450E+01  9.27480846E+00  5.14155276E-01  7.27330544E+00
  37   37   37     O    8   --   9.72397982E+01  9.24057640E+00  7.20967503E-02  7.26099676E+00
  38   38   38     O    8   --   9.91451654E+01  9.29966545E+00  9.67969589E-02  7.28555230E+00
  39   39   39     Zn   30  --   6.85225169E+01  3.09104502E+01  5.91250255E-01  1.06679028E+01
  40   40   40     Zn   30  --   6.72642506E+01  2.75602726E+01 -3.14899485E-02  1.06785441E+01
  41   41   41     Sb   51  --   1.72189440E+02  4.75526549E+01 -7.77622664E-01  1.31099943E+01
  42   42   42     Sb   51  --   1.70693732E+02  4.80025181E+01  1.00578317E-01  1.31187614E+01
  43   43   43     Sb   51  --   1.43100168E+02  4.85400187E+01  1.27578617E-01  1.30568572E+01
  44   44   44     Sb   51  --   1.61879981E+02  4.73800597E+01 -8.96016407E-03  1.31035798E+01
  45   45   45     Sb   51  --   1.33056928E+02  4.97146146E+01  6.76378358E-01  1.30542427E+01
  46   46   46     Sb   51  --   1.46587297E+02  4.75352892E+01  9.99582967E-01  1.31289050E+01
  47   47   47     Sb   51  --   1.37853928E+02  4.83093119E+01 -2.21224198E-02  1.30253550E+01
  48   48   48     Sb   51  --   1.50908928E+02  4.73245921E+01  3.35873530E-01  1.30443742E+01
  49   49   49     Sb   51  --   1.49750631E+02  4.73196723E+01 -1.17014104E-02  1.30580697E+01
  50   50   50     Sb   51  --   1.57613102E+02  4.82869554E+01  2.42565272E-01  1.30753027E+01
  51   51   51     Sb   51  --   1.42651336E+02  4.78892998E+01  8.81688631E-01  1.30571127E+01
  52   52   52     Sb   51  --   1.43381156E+02  4.88905652E+01  4.65682424E-01  1.31049555E+01
  53   53   53     Sb   51  --   1.53336663E+02  4.93700097E+01  1.35343922E+00  1.30877316E+01
  54   54   54     Sb   51  --   1.60986760E+02  4.74029688E+01  8.19931433E-02  1.30945368E+01
  55   55   55     Sb   51  --   1.55790623E+02  4.73242080E+01  1.12639108E-01  1.30629157E+01
  56   56   56     Sb   51  --   1.49883992E+02  4.77669367E+01  6.14709003E-02  1.31377317E+01
  57   57   57     Sb   51  --   1.27560975E+02  4.97739345E+01  7.96027569E-02  1.30668064E+01
  58   58   58     Sb   51  --   1.51503271E+02  4.73495327E+01  1.27400219E-01  1.31254754E+01
  59   59   59     Sb   51  --   1.44403696E+02  4.75896728E+01 -8.84444314E-02  1.30567308E+01
  60   60   60     Sb   51  --   1.42365299E+02  4.73202310E+01 -4.36907793E-02  1.30479676E+01
  61   61   61     Sb   51  --   1.41996254E+02  5.73821602E+01  9.32991442E-03  1.30649108E+01
  62   62   62     Sb   51  --   1.51575775E+02  6.32823034E+01 -6.57452574E-02  1.30542820E+01
  63   63   63     Sb   51  --   1.40333690E+02  4.73359875E+01 -3.77710062E-01  1.30296293E+01
  64   64   64     Sb   51  --   1.44752589E+02  4.80730266E+01  3.05737871E-01  1.30841945E+01
------------------------------------------------------------------------------------------------
  Sum                            7.54850792E+03  1.58828995E+03 -5.68288749E-11  6.12000001E+02
```

critic2 took 20.6 s, reading the grids included, with 16 threads (Intel(R) Xeon(R) Processor).

The basins hold 612.000 of the cell's 612 valence electrons, and fill 1118.57 of its 1118.57 Å³. An atom's charge is the valence count that the calculation gives it, less the electrons N in its basin. Its radius is that of a sphere of the basin's volume.

| Site | Atoms | Fractional position | Valence | N | Charge (e) | Volume (Å³) | Radius (Å) |
| --- | --- | --- | --- | --- | --- | --- | --- |
| Zn1 | 1 | 0.933 0.769 0.767 | 12 | 10.668 | +1.332 | 10.15 | 1.34 |
| Zn2 | 1 | 0.904 0.248 0.244 | 12 | 10.678 | +1.322 | 9.97 | 1.34 |
| Sb1 | 1 | 0.363 0.265 0.533 | 15 | 13.110 | +1.890 | 25.52 | 1.83 |
| Sb2 | 1 | 0.400 0.941 0.708 | 15 | 13.119 | +1.881 | 25.29 | 1.82 |
| Sb3 | 1 | 0.981 0.484 0.881 | 15 | 13.057 | +1.943 | 21.21 | 1.72 |
| Sb4 | 1 | 0.855 0.077 0.643 | 15 | 13.104 | +1.896 | 23.99 | 1.79 |
| Sb5 | 1 | 0.734 0.523 0.650 | 15 | 13.054 | +1.946 | 19.72 | 1.68 |
| Sb6 | 1 | 0.658 0.261 0.996 | 15 | 13.129 | +1.871 | 21.72 | 1.73 |
| Sb7 | 1 | 0.794 0.140 0.811 | 15 | 13.025 | +1.975 | 20.43 | 1.70 |
| Sb8 | 1 | 0.238 0.499 0.721 | 15 | 13.044 | +1.956 | 22.36 | 1.75 |
| Sb9 | 1 | 0.204 0.707 0.546 | 15 | 13.058 | +1.942 | 22.19 | 1.74 |
| Sb10 | 1 | 0.197 0.027 0.894 | 15 | 13.075 | +1.925 | 23.36 | 1.77 |
| Sb11 | 1 | 0.508 0.623 0.842 | 15 | 13.057 | +1.943 | 21.14 | 1.72 |
| Sb12 | 1 | 0.744 0.819 0.986 | 15 | 13.105 | +1.895 | 21.25 | 1.72 |
| Sb13 | 1 | 0.259 0.771 0.046 | 15 | 13.088 | +1.912 | 22.72 | 1.76 |
| Sb14 | 1 | 0.387 0.440 0.208 | 15 | 13.095 | +1.905 | 23.86 | 1.79 |
| Sb15 | 1 | 0.978 0.003 0.368 | 15 | 13.063 | +1.937 | 23.09 | 1.77 |
| Sb16 | 1 | 0.840 0.556 0.143 | 15 | 13.138 | +1.862 | 22.21 | 1.74 |
| Sb17 | 1 | 0.709 0.988 0.141 | 15 | 13.067 | +1.933 | 18.90 | 1.65 |
| Sb18 | 1 | 0.688 0.788 0.491 | 15 | 13.126 | +1.874 | 22.45 | 1.75 |
| Sb19 | 1 | 0.844 0.605 0.313 | 15 | 13.057 | +1.943 | 21.40 | 1.72 |
| Sb20 | 1 | 0.238 0.998 0.209 | 15 | 13.048 | +1.952 | 21.10 | 1.71 |
| Sb21 | 1 | 0.167 0.235 0.045 | 15 | 13.065 | +1.935 | 21.04 | 1.71 |
| Sb22 | 1 | 0.274 0.549 0.389 | 15 | 13.054 | +1.946 | 22.46 | 1.75 |
| Sb23 | 1 | 0.494 0.113 0.337 | 15 | 13.030 | +1.970 | 20.80 | 1.71 |
| Sb24 | 1 | 0.856 0.367 0.491 | 15 | 13.084 | +1.916 | 21.45 | 1.72 |
| O1 | 1 | 0.213 0.814 0.953 | 6 | 7.289 | -1.289 | 16.06 | 1.57 |
| O2 | 1 | 0.064 0.163 0.961 | 6 | 7.301 | -1.301 | 14.00 | 1.50 |
| O3 | 1 | 0.608 0.036 0.960 | 6 | 7.269 | -1.269 | 15.40 | 1.54 |
| O4 | 1 | 0.640 0.231 0.536 | 6 | 7.300 | -1.300 | 16.30 | 1.57 |
| O5 | 1 | 0.361 0.497 0.566 | 6 | 7.287 | -1.287 | 15.06 | 1.53 |
| O6 | 1 | 0.916 0.462 0.575 | 6 | 7.302 | -1.302 | 14.62 | 1.52 |
| O7 | 1 | 0.947 0.614 0.694 | 6 | 7.281 | -1.281 | 14.63 | 1.52 |
| O8 | 1 | 0.717 0.367 0.909 | 6 | 7.287 | -1.287 | 14.82 | 1.52 |
| O9 | 1 | 0.630 0.935 0.650 | 6 | 7.280 | -1.280 | 16.14 | 1.57 |
| O10 | 1 | 0.391 0.336 0.998 | 6 | 7.276 | -1.276 | 18.02 | 1.63 |
| O11 | 1 | 0.008 0.299 0.817 | 6 | 7.283 | -1.283 | 15.23 | 1.54 |
| O12 | 1 | 0.751 0.277 0.687 | 6 | 7.277 | -1.277 | 15.54 | 1.55 |
| O13 | 1 | 0.932 0.007 0.736 | 6 | 7.279 | -1.279 | 13.96 | 1.49 |
| O14 | 1 | 0.499 0.481 0.767 | 6 | 7.276 | -1.276 | 16.40 | 1.58 |
| O15 | 1 | 0.159 0.623 0.802 | 6 | 7.293 | -1.293 | 13.19 | 1.47 |
| O16 | 1 | 0.315 0.726 0.676 | 6 | 7.291 | -1.291 | 14.51 | 1.51 |
| O17 | 1 | 0.793 0.632 0.832 | 6 | 7.277 | -1.277 | 12.46 | 1.44 |
| O18 | 1 | 0.946 0.961 0.864 | 6 | 7.274 | -1.274 | 13.97 | 1.49 |
| O19 | 1 | 0.526 0.847 0.787 | 6 | 7.300 | -1.300 | 15.35 | 1.54 |
| O20 | 1 | 0.346 0.331 0.438 | 6 | 7.281 | -1.281 | 15.76 | 1.56 |
| O21 | 1 | 0.102 0.621 0.465 | 6 | 7.308 | -1.308 | 13.91 | 1.49 |
| O22 | 1 | 0.683 0.553 0.459 | 6 | 7.268 | -1.268 | 14.76 | 1.52 |
| O23 | 1 | 0.536 0.724 0.044 | 6 | 7.298 | -1.298 | 16.63 | 1.58 |
| O24 | 1 | 0.293 0.011 0.068 | 6 | 7.289 | -1.289 | 14.01 | 1.50 |
| O25 | 1 | 0.871 0.899 0.063 | 6 | 7.299 | -1.299 | 14.26 | 1.50 |
| O26 | 1 | 0.933 0.085 0.176 | 6 | 7.274 | -1.274 | 14.38 | 1.51 |
| O27 | 1 | 0.724 0.882 0.400 | 6 | 7.293 | -1.293 | 15.27 | 1.54 |
| O28 | 1 | 0.651 0.385 0.175 | 6 | 7.287 | -1.287 | 15.03 | 1.53 |
| O29 | 1 | 0.412 0.823 0.493 | 6 | 7.286 | -1.286 | 17.73 | 1.62 |
| O30 | 1 | 0.010 0.804 0.310 | 6 | 7.281 | -1.281 | 15.77 | 1.56 |
| O31 | 1 | 0.730 0.752 0.186 | 6 | 7.264 | -1.264 | 15.86 | 1.56 |
| O32 | 1 | 0.967 0.494 0.229 | 6 | 7.270 | -1.270 | 13.74 | 1.49 |
| O33 | 1 | 0.502 0.009 0.252 | 6 | 7.293 | -1.293 | 16.19 | 1.57 |
| O34 | 1 | 0.133 0.117 0.287 | 6 | 7.285 | -1.285 | 12.46 | 1.44 |
| O35 | 1 | 0.286 0.238 0.169 | 6 | 7.286 | -1.286 | 14.22 | 1.50 |
| O36 | 1 | 0.776 0.163 0.326 | 6 | 7.273 | -1.273 | 14.10 | 1.50 |
| O37 | 1 | 0.037 0.456 0.358 | 6 | 7.261 | -1.261 | 14.41 | 1.51 |
| O38 | 1 | 0.442 0.356 0.298 | 6 | 7.286 | -1.286 | 14.69 | 1.52 |

For an error bar the charges were found again in r²SCAN with lighter settings: 500 eV, a 2×2×1 mesh, a grid of 100×108×288 points and no rVV10.

```
* Integrated atomic properties
# Integrable properties 1 to 4
# Id   cp   ncp   Name  Z   mult     Volume            Pop             Lap          electrons
  1    1    1      O    8   --   1.08574901E+02  9.27061529E+00  2.40783859E-01  7.28954184E+00
  2    2    2      O    8   --   9.43669337E+01  9.25246759E+00  2.66110504E-01  7.30018480E+00
  3    3    3      O    8   --   1.03800791E+02  9.25930273E+00 -3.93577991E-01  7.26637098E+00
  4    4    4      O    8   --   1.10024619E+02  9.41285582E+00  7.48602382E-01  7.30128763E+00
  5    5    5      O    8   --   1.01405490E+02  9.32589487E+00  1.42591079E-01  7.28505831E+00
  6    6    6      O    8   --   9.88461338E+01  9.28451706E+00 -8.47905948E-02  7.30387756E+00
  7    7    7      O    8   --   9.90978309E+01  9.26757711E+00  1.77212823E-02  7.28471783E+00
  8    8    8      O    8   --   9.97177440E+01  9.24103353E+00  7.42756321E-03  7.28621266E+00
  9    9    9      O    8   --   1.08982331E+02  9.36036465E+00  6.23771538E-01  7.28234007E+00
  10   10   10     O    8   --   1.21725440E+02  9.25371742E+00 -5.90638110E-02  7.27919268E+00
  11   11   11     O    8   --   1.02094506E+02  9.25131465E+00 -2.23560762E-01  7.28020036E+00
  12   12   12     O    8   --   1.03866088E+02  9.39455795E+00  4.08851463E-02  7.27208115E+00
  13   13   13     O    8   --   9.42896904E+01  9.29935950E+00 -3.79054789E-01  7.27946437E+00
  14   14   14     O    8   --   1.10843926E+02  9.47352189E+00 -2.82890758E-02  7.27759499E+00
  15   15   15     O    8   --   8.94967718E+01  9.38967220E+00 -1.88627693E-01  7.29710016E+00
  16   16   16     O    8   --   9.76781618E+01  9.23430856E+00 -1.19386780E-01  7.28896119E+00
  17   17   17     O    8   --   8.43394769E+01  9.27369494E+00  8.49090589E-01  7.28001943E+00
  18   18   18     O    8   --   9.41349441E+01  9.27279544E+00  3.18581081E-02  7.27396411E+00
  19   19   19     O    8   --   1.03470993E+02  9.24322161E+00 -1.75792148E-01  7.29876925E+00
  20   20   20     O    8   --   1.06467013E+02  9.24240645E+00 -1.74121505E-02  7.28151807E+00
  21   21   21     O    8   --   9.40930147E+01  9.37562190E+00 -7.20351508E-02  7.30954997E+00
  22   22   22     O    8   --   9.95871060E+01  9.25316207E+00 -1.38703943E-01  7.26619946E+00
  23   23   23     O    8   --   1.12550659E+02  9.29048948E+00  1.29699548E+00  7.30118876E+00
  24   24   24     O    8   --   9.41723779E+01  9.24843646E+00 -1.48897857E-01  7.28542713E+00
  25   25   25     O    8   --   9.64549160E+01  9.42643788E+00 -4.72738287E-01  7.30041916E+00
  26   26   26     O    8   --   9.74196309E+01  9.25461946E+00 -6.27412246E-01  7.27704066E+00
  27   27   27     O    8   --   1.02750779E+02  9.27044342E+00  4.28821773E-01  7.29256503E+00
  28   28   28     O    8   --   1.01618940E+02  9.26555476E+00  4.17135386E-01  7.28964700E+00
  29   29   29     O    8   --   1.19609652E+02  9.35811931E+00  9.31476268E-01  7.28805009E+00
  30   30   30     O    8   --   1.05670422E+02  9.38087318E+00 -1.04591023E-01  7.27796644E+00
  31   31   31     O    8   --   1.06296019E+02  9.26539723E+00  5.00477145E-01  7.26032796E+00
  32   32   32     O    8   --   9.28841902E+01  9.25325142E+00 -5.33784289E-01  7.27091314E+00
  33   33   33     O    8   --   1.09519505E+02  9.29226723E+00 -2.12947917E-01  7.29551429E+00
  34   34   34     O    8   --   8.43498842E+01  9.23442102E+00  6.82477446E-02  7.28863127E+00
  35   35   35     O    8   --   9.59503875E+01  9.22910891E+00 -1.86933879E-01  7.28468178E+00
  36   36   36     O    8   --   9.54207894E+01  9.22941023E+00 -3.98180412E-01  7.27626320E+00
  37   37   37     O    8   --   9.73368157E+01  9.28861859E+00 -1.82150002E-01  7.26336752E+00
  38   38   38     O    8   --   9.90519306E+01  9.25655600E+00 -1.81240829E-01  7.28358664E+00
  39   39   39     Zn   30  --   6.81067815E+01  2.90312686E+01  3.11481385E-01  1.06639164E+01
  40   40   40     Zn   30  --   6.69528183E+01  2.76046887E+01  2.66957080E-01  1.06750415E+01
  41   41   41     Sb   51  --   1.71871304E+02  4.66688692E+01 -8.11517699E-01  1.31081091E+01
  42   42   42     Sb   51  --   1.70660941E+02  4.81776904E+01 -9.70336688E-02  1.31171584E+01
  43   43   43     Sb   51  --   1.42848809E+02  4.75573860E+01  3.60429738E-01  1.30556000E+01
  44   44   44     Sb   51  --   1.61949397E+02  4.71094913E+01  3.82042244E-01  1.31038312E+01
  45   45   45     Sb   51  --   1.33314768E+02  4.65437623E+01  4.52716363E-02  1.30549098E+01
  46   46   46     Sb   51  --   1.46756337E+02  4.88752525E+01 -1.98762936E-02  1.31289144E+01
  47   47   47     Sb   51  --   1.37839598E+02  4.70311282E+01 -3.87269552E-01  1.30263548E+01
  48   48   48     Sb   51  --   1.51021171E+02  4.78959213E+01  2.28522493E-01  1.30424186E+01
  49   49   49     Sb   51  --   1.50023824E+02  4.67723628E+01 -1.38849442E-04  1.30579674E+01
  50   50   50     Sb   51  --   1.57975443E+02  4.73556235E+01  1.26092865E-01  1.30761019E+01
  51   51   51     Sb   51  --   1.43296634E+02  4.72602491E+01 -8.16634045E-01  1.30580311E+01
  52   52   52     Sb   51  --   1.43231642E+02  4.69310229E+01  7.62860641E-02  1.31035783E+01
  53   53   53     Sb   51  --   1.53148184E+02  4.75859135E+01 -1.42119720E+00  1.30869031E+01
  54   54   54     Sb   51  --   1.60861805E+02  4.72012821E+01 -3.74549411E-01  1.30934639E+01
  55   55   55     Sb   51  --   1.55576924E+02  4.79147476E+01  3.58337019E-01  1.30620482E+01
  56   56   56     Sb   51  --   1.49675967E+02  7.01664565E+01  2.63592610E-01  1.31364316E+01
  57   57   57     Sb   51  --   1.27716831E+02  4.73268694E+01 -4.30457956E-02  1.30679654E+01
  58   58   58     Sb   51  --   1.51543152E+02  4.84540959E+01 -1.80309152E+00  1.31251541E+01
  59   59   59     Sb   51  --   1.44574631E+02  4.72263240E+01  6.57437082E-02  1.30565958E+01
  60   60   60     Sb   51  --   1.42310278E+02  4.78447900E+01  6.43262313E-01  1.30463393E+01
  61   61   61     Sb   51  --   1.42016124E+02  4.74569100E+01  3.42156285E-01  1.30643467E+01
  62   62   62     Sb   51  --   1.51615937E+02  4.72301908E+01  1.47756884E-01  1.30538033E+01
  63   63   63     Sb   51  --   1.40717121E+02  4.74218957E+01  3.73387535E-01  1.30306774E+01
  64   64   64     Sb   51  --   1.44940698E+02  4.66455226E+01  1.00209942E-01  1.30845444E+01
------------------------------------------------------------------------------------------------
  Sum                            7.54850792E+03  1.57046570E+03 -3.73855114E-12  6.12000003E+02
```

critic2 took 10.7 s, reading the grids included, with 16 threads (AMD EPYC).

Then they were found with those settings in the hybrid HSE06.

```
       N       E                     dE             d eps       ncg     rms          rms(c)
DAV:   1    -0.468438894946E+03   -0.46844E+03   -0.12627E+01  5120   0.342E+01    0.118E+00
DAV:   2    -0.468685697110E+03   -0.24680E+00   -0.19735E+00  5336   0.910E+00    0.145E+00
DAV:   3    -0.468699612514E+03   -0.13915E-01   -0.17572E-01  4864   0.295E+00    0.129E+00
DAV:   4    -0.468702845819E+03   -0.32333E-02   -0.55767E-02  4104   0.155E+00    0.987E-01
DAV:   5    -0.468704029481E+03   -0.11837E-02   -0.18035E-02  3472   0.849E-01    0.754E-01
DAV:   6    -0.468704133241E+03   -0.10376E-03   -0.29862E-03  1960   0.686E-01    0.566E-01
DAV:   7    -0.468704165931E+03   -0.32690E-04   -0.20000E-03  1856   0.588E-01    0.427E-01
DAV:   8    -0.468704253790E+03   -0.87859E-04   -0.18224E-03  1824   0.638E-01    0.319E-01
DAV:   9    -0.468704382344E+03   -0.12855E-03   -0.17444E-03  1760   0.564E-01    0.239E-01
DAV:  10    -0.468704527130E+03   -0.14479E-03   -0.15751E-03  1760   0.613E-01    0.178E-01
DAV:  11    -0.468704679208E+03   -0.15208E-03   -0.14983E-03  1704   0.528E-01    0.133E-01
DAV:  12    -0.468704826243E+03   -0.14704E-03   -0.13471E-03  1664   0.567E-01    0.984E-02
DAV:  13    -0.468704993259E+03   -0.16702E-03   -0.15302E-03  1696   0.486E-01    0.744E-02
DAV:  14    -0.468705126141E+03   -0.13288E-03   -0.11220E-03  1640   0.507E-01
   1 F= -.46870513E+03 E0= -.46870513E+03  d E =-.349129E-32
```

```
* Integrated atomic properties
# Integrable properties 1 to 4
# Id   cp   ncp   Name  Z   mult     Volume            Pop             Lap          electrons
  1    1    1      O    8   --   1.09108050E+02  9.28640028E+00  1.96561840E-01  7.30510035E+00
  2    2    2      O    8   --   9.49087124E+01  9.26957022E+00  3.06485165E-01  7.31688474E+00
  3    3    3      O    8   --   1.04322426E+02  9.27427817E+00 -4.09276282E-01  7.28115242E+00
  4    4    4      O    8   --   1.10734791E+02  9.43037031E+00  7.22886223E-01  7.31874944E+00
  5    5    5      O    8   --   1.01926818E+02  9.34157637E+00  1.32145870E-01  7.30049108E+00
  6    6    6      O    8   --   9.94054268E+01  9.30375222E+00 -8.46555477E-02  7.32266203E+00
  7    7    7      O    8   --   9.96716663E+01  9.28498994E+00  2.53748455E-02  7.30155988E+00
  8    8    8      O    8   --   1.00414377E+02  9.26324135E+00 -9.81549177E-03  7.30789373E+00
  9    9    9      O    8   --   1.09562810E+02  9.37619185E+00  6.17773938E-01  7.29795487E+00
  10   10   10     O    8   --   1.22349310E+02  9.26860090E+00 -7.38045519E-02  7.29413143E+00
  11   11   11     O    8   --   1.02628274E+02  9.26756071E+00 -2.13707771E-01  7.29591447E+00
  12   12   12     O    8   --   1.04380647E+02  9.41139446E+00  4.26168328E-02  7.28859468E+00
  13   13   13     O    8   --   9.48258840E+01  9.31504710E+00 -3.49441642E-01  7.29474118E+00
  14   14   14     O    8   --   1.11504173E+02  9.49280811E+00 -2.24150071E-02  7.29643682E+00
  15   15   15     O    8   --   9.01214391E+01  9.40899633E+00 -1.62377729E-01  7.31580647E+00
  16   16   16     O    8   --   9.81724159E+01  9.25095493E+00 -1.25756098E-01  7.30510502E+00
  17   17   17     O    8   --   8.46157924E+01  9.28575100E+00  8.39554197E-01  7.29142713E+00
  18   18   18     O    8   --   9.46764093E+01  9.29027168E+00  1.62245478E-02  7.29094689E+00
  19   19   19     O    8   --   1.04182769E+02  9.26092730E+00 -8.05110575E-02  7.31606597E+00
  20   20   20     O    8   --   1.06979180E+02  9.25872228E+00 -1.96976170E-02  7.29753762E+00
  21   21   21     O    8   --   9.46189826E+01  9.39322443E+00 -5.71973758E-02  7.32678801E+00
  22   22   22     O    8   --   1.00126747E+02  9.26830099E+00 -1.29110288E-01  7.28103653E+00
  23   23   23     O    8   --   1.13211354E+02  9.30712741E+00  1.26875906E+00  7.31778073E+00
  24   24   24     O    8   --   9.45977697E+01  9.26379783E+00 -1.69223958E-01  7.30045805E+00
  25   25   25     O    8   --   9.70850963E+01  9.44692741E+00 -4.16972937E-01  7.32057449E+00
  26   26   26     O    8   --   9.79466982E+01  9.27174867E+00 -6.42212614E-01  7.29360901E+00
  27   27   27     O    8   --   1.03492779E+02  9.29233872E+00  4.08784331E-01  7.31401987E+00
  28   28   28     O    8   --   1.02208941E+02  9.28174165E+00  5.21693316E-01  7.30552888E+00
  29   29   29     O    8   --   1.20296279E+02  9.37462318E+00  9.52100891E-01  7.30456149E+00
  30   30   30     O    8   --   1.06273140E+02  9.39765585E+00 -9.18077585E-02  7.29433252E+00
  31   31   31     O    8   --   1.06792850E+02  9.28185750E+00  4.92512812E-01  7.27643924E+00
  32   32   32     O    8   --   9.35099612E+01  9.27135030E+00 -5.63327174E-01  7.28857314E+00
  33   33   33     O    8   --   1.10188037E+02  9.31177546E+00 -2.29169249E-01  7.31457322E+00
  34   34   34     O    8   --   8.48084409E+01  9.25107289E+00  7.07437106E-02  7.30460056E+00
  35   35   35     O    8   --   9.63821271E+01  9.24500121E+00 -1.89509672E-01  7.30006171E+00
  36   36   36     O    8   --   9.59239846E+01  9.24332596E+00 -4.08982775E-01  7.28964203E+00
  37   37   37     O    8   --   9.77886478E+01  9.30474994E+00 -1.53207054E-01  7.27900838E+00
  38   38   38     O    8   --   9.96191093E+01  9.27375909E+00 -1.82655108E-01  7.30031102E+00
  39   39   39     Zn   30  --   6.71048044E+01  2.90179011E+01  2.27468785E-01  1.06506119E+01
  40   40   40     Zn   30  --   6.59947331E+01  2.75898131E+01  3.00195538E-01  1.06603406E+01
  41   41   41     Sb   51  --   1.71092221E+02  4.66455059E+01 -8.39764051E-01  1.30858664E+01
  42   42   42     Sb   51  --   1.70010785E+02  4.81541716E+01 -1.36550142E-01  1.30943580E+01
  43   43   43     Sb   51  --   1.42080785E+02  4.75318916E+01  4.09973650E-01  1.30304600E+01
  44   44   44     Sb   51  --   1.61054660E+02  4.70847423E+01  3.88756301E-01  1.30798203E+01
  45   45   45     Sb   51  --   1.32371257E+02  4.65147534E+01  5.10880786E-02  1.30261536E+01
  46   46   46     Sb   51  --   1.46039815E+02  4.88523164E+01  2.14801859E-02  1.31065311E+01
  47   47   47     Sb   51  --   1.36856662E+02  4.69991760E+01 -3.53839433E-01  1.29949967E+01
  48   48   48     Sb   51  --   1.50223732E+02  4.78705817E+01  2.72425432E-01  1.30175507E+01
  49   49   49     Sb   51  --   1.49105571E+02  4.67477836E+01 -9.87235549E-04  1.30341184E+01
  50   50   50     Sb   51  --   1.57266722E+02  4.73290649E+01  1.24726879E-01  1.30505170E+01
  51   51   51     Sb   51  --   1.42458971E+02  4.72346974E+01 -8.48157420E-01  1.30328441E+01
  52   52   52     Sb   51  --   1.42434019E+02  4.69046718E+01 -2.33566902E-02  1.30779073E+01
  53   53   53     Sb   51  --   1.52457847E+02  4.75641573E+01 -1.42866524E+00  1.30659572E+01
  54   54   54     Sb   51  --   1.60074917E+02  4.71763517E+01 -5.56314812E-01  1.30690994E+01
  55   55   55     Sb   51  --   1.54910772E+02  4.78907572E+01  2.95944871E-01  1.30384727E+01
  56   56   56     Sb   51  --   1.48703614E+02  7.01395752E+01  4.19232858E-01  1.31101737E+01
  57   57   57     Sb   51  --   1.26929537E+02  4.72993610E+01 -6.99960266E-02  1.30408770E+01
  58   58   58     Sb   51  --   1.50756427E+02  4.84298670E+01 -1.84052674E+00  1.31015870E+01
  59   59   59     Sb   51  --   1.43622824E+02  4.71946539E+01  1.20265509E-01  1.30254041E+01
  60   60   60     Sb   51  --   1.41542043E+02  4.78198039E+01  6.68749026E-01  1.30217586E+01
  61   61   61     Sb   51  --   1.41250678E+02  4.74340051E+01  3.16936021E-01  1.30419824E+01
  62   62   62     Sb   51  --   1.50916050E+02  4.72037415E+01  1.86576564E-01  1.30281076E+01
  63   63   63     Sb   51  --   1.39679885E+02  4.73936181E+01  3.54896413E-01  1.30029214E+01
  64   64   64     Sb   51  --   1.44206275E+02  4.66208065E+01  1.10058866E-01  1.30605305E+01
------------------------------------------------------------------------------------------------
  Sum                            7.54850792E+03  1.57046555E+03 -1.45668477E-11  6.12000003E+02
```

The error bar is the root of the sum of the squares of the two changes in each element's mean. It covers the settings and the choice between these two functionals, and not the choice of how to divide space.

| Element | First run (e) | Lighter settings (e) | HSE06 (e) | ± |
| --- | --- | --- | --- | --- |
| Zn | +1.327 | +1.331 | +1.345 | 0.014 |
| Sb | +1.923 | +1.923 | +1.948 | 0.025 |
| O | -1.284 | -1.285 | -1.301 | 0.017 |

Hirshfeld's rule divides space otherwise. It shares the density at each point among the atoms in proportion to their free, neutral densities, and usually gives smaller charges. Here it was applied to the smooth valence density of the first run.

```
* Integrated atomic properties
# Integrable properties 1 to 4
# Id   cp   ncp   Name  Z   mult     Volume            Pop             Lap          electrons
  1    1    1      O    8   --   6.52841240E+01  8.34992366E+00 -2.38356756E+00  6.34733350E+00
  2    2    2      O    8   --   5.83201116E+01  8.34184646E+00 -2.48812302E+00  6.33965341E+00
  3    3    3      O    8   --   6.34606188E+01  8.37951893E+00 -2.38070508E+00  6.33156017E+00
  4    4    4      O    8   --   6.43042585E+01  8.36914602E+00 -2.43750732E+00  6.35278494E+00
  5    5    5      O    8   --   6.18746310E+01  8.33651371E+00 -2.41290397E+00  6.34124555E+00
  6    6    6      O    8   --   6.04496431E+01  8.37238271E+00 -2.46625286E+00  6.34882295E+00
  7    7    7      O    8   --   5.90936908E+01  8.33414490E+00 -2.35340057E+00  6.34617257E+00
  8    8    8      O    8   --   5.99919951E+01  8.39916153E+00 -2.49701563E+00  6.34167402E+00
  9    9    9      O    8   --   6.54773692E+01  8.34677548E+00 -2.37211514E+00  6.34333589E+00
  10   10   10     O    8   --   7.11084389E+01  8.35499113E+00 -2.31479894E+00  6.35224957E+00
  11   11   11     O    8   --   6.18485987E+01  8.39957631E+00 -2.46918691E+00  6.33003768E+00
  12   12   12     O    8   --   6.20820469E+01  8.38135853E+00 -2.44955474E+00  6.32652744E+00
  13   13   13     O    8   --   5.76103937E+01  8.36577737E+00 -2.39895570E+00  6.31510478E+00
  14   14   14     O    8   --   6.59247630E+01  8.39852348E+00 -2.34734719E+00  6.35980469E+00
  15   15   15     O    8   --   5.52731137E+01  8.34035538E+00 -2.50181556E+00  6.33415354E+00
  16   16   16     O    8   --   5.99070857E+01  8.33609419E+00 -2.45731838E+00  6.34072203E+00
  17   17   17     O    8   --   5.30261071E+01  8.34161269E+00 -2.43720138E+00  6.30795195E+00
  18   18   18     O    8   --   5.88214001E+01  8.32129650E+00 -2.42439923E+00  6.33312699E+00
  19   19   19     O    8   --   6.19562913E+01  8.36435912E+00 -2.43372913E+00  6.35005985E+00
  20   20   20     O    8   --   6.36259499E+01  8.32816633E+00 -2.41559265E+00  6.33899418E+00
  21   21   21     O    8   --   5.77718641E+01  8.33476026E+00 -2.51283492E+00  6.34263670E+00
  22   22   22     O    8   --   6.17256721E+01  8.35463199E+00 -2.39046440E+00  6.33003508E+00
  23   23   23     O    8   --   6.61782318E+01  8.37208892E+00 -2.39827333E+00  6.35875226E+00
  24   24   24     O    8   --   5.86766929E+01  8.33792836E+00 -2.46067019E+00  6.33238851E+00
  25   25   25     O    8   --   5.97468729E+01  8.32785285E+00 -2.46341491E+00  6.34990002E+00
  26   26   26     O    8   --   5.84949718E+01  8.37156511E+00 -2.34122747E+00  6.34316146E+00
  27   27   27     O    8   --   6.12938638E+01  8.44828731E+00 -2.48884226E+00  6.34725147E+00
  28   28   28     O    8   --   6.09349583E+01  8.34536502E+00 -2.45048462E+00  6.33024416E+00
  29   29   29     O    8   --   6.99967951E+01  8.33674613E+00 -2.34302925E+00  6.35608214E+00
  30   30   30     O    8   --   6.29939400E+01  8.33879165E+00 -2.42577044E+00  6.33590565E+00
  31   31   31     O    8   --   6.44984049E+01  8.32350641E+00 -2.38121146E+00  6.32764187E+00
  32   32   32     O    8   --   5.72931888E+01  8.33809535E+00 -2.42732806E+00  6.30833097E+00
  33   33   33     O    8   --   6.44510645E+01  8.34666590E+00 -2.41891621E+00  6.35664706E+00
  34   34   34     O    8   --   5.39493870E+01  8.36044855E+00 -2.49526053E+00  6.32584327E+00
  35   35   35     O    8   --   5.87760860E+01  8.33407516E+00 -2.47619662E+00  6.33444382E+00
  36   36   36     O    8   --   5.70901932E+01  8.31848217E+00 -2.42688355E+00  6.30984606E+00
  37   37   37     O    8   --   6.14694555E+01  8.32528098E+00 -2.35663838E+00  6.33758285E+00
  38   38   38     O    8   --   6.04022622E+01  8.35669739E+00 -2.47352644E+00  6.33475650E+00
  39   39   39     Zn   30  --   1.08160038E+02  3.18511986E+01  2.09320971E+00  1.16121035E+01
  40   40   40     Zn   30  --   1.04878281E+02  2.84858792E+01  2.06759977E+00  1.16074726E+01
  41   41   41     Sb   51  --   2.36032562E+02  4.89256663E+01  3.43366262E+00  1.44958481E+01
  42   42   42     Sb   51  --   2.30037585E+02  4.93706998E+01  3.42062250E+00  1.44997803E+01
  43   43   43     Sb   51  --   1.95862109E+02  4.99827624E+01  3.82735772E+00  1.45107488E+01
  44   44   44     Sb   51  --   2.23265570E+02  4.87616780E+01  3.49713982E+00  1.44974631E+01
  45   45   45     Sb   51  --   1.97544563E+02  5.11336979E+01  3.74913573E+00  1.44850258E+01
  46   46   46     Sb   51  --   2.08050944E+02  4.89150400E+01  3.52229079E+00  1.45215610E+01
  47   47   47     Sb   51  --   1.99346740E+02  4.97229942E+01  3.88392321E+00  1.44491573E+01
  48   48   48     Sb   51  --   2.06970483E+02  4.87788853E+01  3.90402857E+00  1.45093986E+01
  49   49   49     Sb   51  --   2.13465853E+02  4.87523922E+01  3.70475128E+00  1.45026404E+01
  50   50   50     Sb   51  --   2.14696077E+02  4.96804458E+01  3.61314264E+00  1.44808453E+01
  51   51   51     Sb   51  --   2.03803935E+02  4.93270539E+01  3.83395844E+00  1.45066621E+01
  52   52   52     Sb   51  --   1.99738580E+02  5.02726147E+01  3.50242000E+00  1.44990476E+01
  53   53   53     Sb   51  --   2.17056536E+02  5.07746855E+01  3.55037391E+00  1.45053471E+01
  54   54   54     Sb   51  --   2.20553114E+02  4.87805221E+01  3.54007140E+00  1.44843885E+01
  55   55   55     Sb   51  --   2.09299197E+02  4.87632275E+01  3.76114173E+00  1.45132444E+01
  56   56   56     Sb   51  --   2.07904372E+02  4.91281959E+01  3.39661725E+00  1.45109951E+01
  57   57   57     Sb   51  --   1.90107103E+02  5.11971646E+01  3.77315055E+00  1.45014077E+01
  58   58   58     Sb   51  --   2.12416695E+02  4.87290220E+01  3.49288652E+00  1.45178190E+01
  59   59   59     Sb   51  --   2.05931430E+02  4.89745713E+01  3.73113606E+00  1.44524895E+01
  60   60   60     Sb   51  --   1.96415476E+02  4.87713352E+01  3.92009094E+00  1.45099253E+01
  61   61   61     Sb   51  --   2.03781779E+02  5.88138208E+01  3.66734787E+00  1.45090248E+01
  62   62   62     Sb   51  --   2.09149692E+02  6.47013948E+01  3.74388446E+00  1.44849268E+01
  63   63   63     Sb   51  --   2.07013582E+02  4.87750151E+01  3.90612916E+00  1.44797141E+01
  64   64   64     Sb   51  --   2.01841090E+02  4.94871957E+01  3.63639136E+00  1.45101984E+01
------------------------------------------------------------------------------------------------
  Sum                            7.54850792E+03  1.58828995E+03  2.52073873E-09  6.12000001E+02
```

critic2 took 26.8 s, reading the grids included, with 16 threads (Intel(R) Xeon(R) Processor).

| Element | Valence | Mean N | Hirshfeld charge (e) | Bader charge (e) |
| --- | --- | --- | --- | --- |
| Zn | 12 | 11.610 | +0.390 | +1.327 |
| Sb | 15 | 14.497 | +0.503 | +1.923 |
| O | 6 | 6.338 | -0.338 | -1.284 |

The nominal charges are oxidation states that were assumed with the composition, and not calculated, so they need not be this structure's. Against them the mean Bader charges are Zn +1.33 for +2 (66%), Sb +1.92 for +3 (64%) and O -1.28 for -2 (64%).

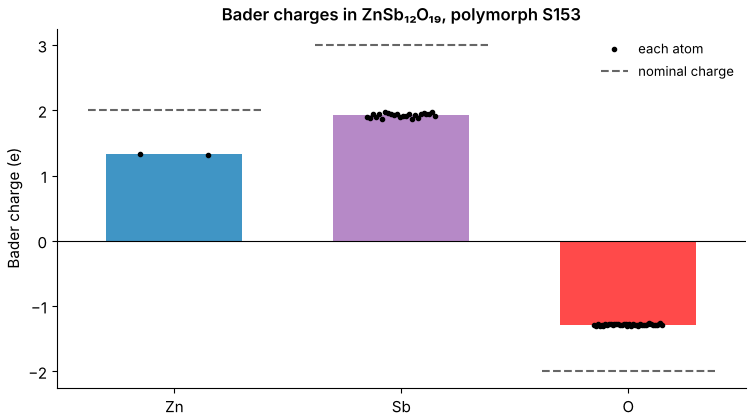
The Bader charge of each atom (dots) and each element's mean (bars), with the assumed nominal charges (dashed).

Neighbours are pairs with no third atom in the sphere that they span, and within 1.2 times either atom's nearest distance, with each distance scaled by the two covalent radii. A contact with under a fifth of the density of the densest one between the same elements is left out, as is one whose line dips twice. Along each pair's straight line the density of all electrons was interpolated, and its least value found. That lies close to the bond critical point of an unbent bond. It is low where closed shells touch, and higher where electrons are shared. Its place divides the distance into two radii.

| Pair | Distance (Å) | In the cell | Least density (e/Å³) | First radius (Å) | Second radius (Å) |
| --- | --- | --- | --- | --- | --- |
| Sb5–O7 | 1.942 | 1 | 0.909 | 0.99 | 0.95 |
| Sb17–O26 | 1.946 | 1 | 0.906 | 0.99 | 0.95 |
| Sb16–O31 | 1.947 | 1 | 0.902 | 0.99 | 0.95 |
| Sb6–O8 | 1.948 | 1 | 0.904 | 0.99 | 0.95 |
| Sb4–O9 | 1.951 | 1 | 0.883 | 1.00 | 0.96 |
| Sb11–O14 | 1.951 | 1 | 0.910 | 1.00 | 0.96 |
| Sb2–O16 | 1.954 | 1 | 0.876 | 1.00 | 0.96 |
| Sb13–O1 | 1.955 | 1 | 0.873 | 1.00 | 0.96 |
| Sb18–O27 | 1.956 | 1 | 0.884 | 1.00 | 0.96 |
| Sb18–O29 | 1.956 | 1 | 0.870 | 1.02 | 0.94 |
| Sb2–O19 | 1.957 | 1 | 0.873 | 1.00 | 0.96 |
| Sb24–O22 | 1.957 | 1 | 0.883 | 1.00 | 0.96 |
| Sb4–O12 | 1.958 | 1 | 0.880 | 1.00 | 0.96 |
| Sb12–O3 | 1.962 | 1 | 0.870 | 1.00 | 0.96 |
| Sb6–O10 | 1.963 | 1 | 0.854 | 1.02 | 0.94 |
| Sb14–O38 | 1.963 | 1 | 0.863 | 1.02 | 0.94 |
| Sb21–O24 | 1.964 | 1 | 0.853 | 1.00 | 0.96 |
| Sb1–O4 | 1.965 | 1 | 0.855 | 1.00 | 0.96 |
| Sb19–O30 | 1.965 | 1 | 0.867 | 1.02 | 0.94 |
| Sb1–O20 | 1.966 | 1 | 0.852 | 1.00 | 0.96 |
| Sb13–O24 | 1.968 | 1 | 0.847 | 1.00 | 0.96 |
| Sb14–O35 | 1.968 | 1 | 0.855 | 1.00 | 0.96 |
| Sb1–O5 | 1.970 | 1 | 0.844 | 1.00 | 0.97 |
| Sb19–O37 | 1.973 | 1 | 0.854 | 1.01 | 0.97 |
| Sb21–O10 | 1.973 | 1 | 0.839 | 1.01 | 0.97 |
| Sb23–O33 | 1.973 | 1 | 0.855 | 1.01 | 0.97 |
| Sb10–O2 | 1.974 | 1 | 0.845 | 1.01 | 0.97 |
| Sb16–O28 | 1.974 | 1 | 0.841 | 1.03 | 0.95 |
| Sb9–O5 | 1.975 | 1 | 0.838 | 1.01 | 0.97 |
| Sb24–O6 | 1.978 | 1 | 0.841 | 1.01 | 0.97 |
| Sb13–O23 | 1.979 | 1 | 0.828 | 1.01 | 0.97 |
| Sb2–O9 | 1.981 | 1 | 0.821 | 1.01 | 0.97 |
| Sb6–O3 | 1.981 | 1 | 0.828 | 1.01 | 0.97 |
| Sb3–O17 | 1.983 | 1 | 0.830 | 1.01 | 0.97 |
| Sb12–O25 | 1.983 | 1 | 0.838 | 1.01 | 0.97 |
| Sb22–O20 | 1.983 | 1 | 0.821 | 1.01 | 0.97 |
| Sb18–O22 | 1.984 | 1 | 0.822 | 1.01 | 0.97 |
| Sb22–O37 | 1.985 | 1 | 0.825 | 1.01 | 0.97 |
| Sb10–O1 | 1.986 | 1 | 0.806 | 1.01 | 0.97 |
| Sb10–O18 | 1.987 | 1 | 0.824 | 1.01 | 0.97 |
| Sb9–O21 | 1.994 | 1 | 0.814 | 1.02 | 0.98 |
| Sb7–O11 | 1.996 | 1 | 0.812 | 1.02 | 0.98 |
| Sb20–O34 | 1.996 | 1 | 0.819 | 1.02 | 0.98 |
| Sb12–O23 | 1.997 | 1 | 0.798 | 1.02 | 0.98 |
| Sb21–O2 | 1.997 | 1 | 0.798 | 1.02 | 0.98 |
| Sb3–O11 | 2.000 | 1 | 0.802 | 1.02 | 0.98 |
| Sb17–O31 | 2.002 | 1 | 0.794 | 1.02 | 0.98 |
| Sb9–O29 | 2.003 | 1 | 0.780 | 1.02 | 0.98 |
| Sb14–O28 | 2.003 | 1 | 0.780 | 1.02 | 0.98 |
| Sb5–O12 | 2.005 | 1 | 0.777 | 1.02 | 0.98 |
| Sb15–O30 | 2.013 | 1 | 0.773 | 1.03 | 0.99 |
| Sb8–O15 | 2.017 | 1 | 0.788 | 1.03 | 0.99 |
| Sb16–O32 | 2.017 | 1 | 0.781 | 1.03 | 0.99 |
| Sb7–O18 | 2.019 | 1 | 0.773 | 1.03 | 0.99 |
| Sb8–O16 | 2.020 | 1 | 0.753 | 1.03 | 0.99 |
| Sb11–O17 | 2.020 | 1 | 0.755 | 1.03 | 0.99 |
| Sb4–O13 | 2.023 | 1 | 0.766 | 1.03 | 0.99 |
| Sb11–O19 | 2.023 | 1 | 0.747 | 1.03 | 0.99 |
| Sb20–O35 | 2.026 | 1 | 0.753 | 1.03 | 0.99 |
| Sb22–O21 | 2.026 | 1 | 0.750 | 1.03 | 0.99 |
| Sb23–O38 | 2.036 | 1 | 0.725 | 1.04 | 1.00 |
| Sb5–O6 | 2.038 | 1 | 0.721 | 1.04 | 1.00 |
| Sb24–O4 | 2.040 | 1 | 0.722 | 1.04 | 1.00 |
| Sb15–O36 | 2.042 | 1 | 0.735 | 1.04 | 1.00 |
| Sb23–O36 | 2.045 | 1 | 0.724 | 1.04 | 1.00 |
| Sb17–O25 | 2.075 | 1 | 0.677 | 1.06 | 1.02 |
| Sb20–O33 | 2.087 | 1 | 0.669 | 1.06 | 1.02 |
| Sb8–O14 | 2.095 | 1 | 0.653 | 1.05 | 1.05 |
| Sb7–O13 | 2.099 | 1 | 0.643 | 1.05 | 1.05 |
| Sb15–O27 | 2.116 | 1 | 0.618 | 1.06 | 1.06 |
| Sb15–O34 | 2.118 | 1 | 0.618 | 1.06 | 1.06 |
| Sb19–O32 | 2.121 | 1 | 0.612 | 1.06 | 1.06 |
| Sb3–O8 | 2.147 | 1 | 0.576 | 1.07 | 1.07 |
| Sb3–O15 | 2.251 | 1 | 0.475 | 1.13 | 1.13 |
| Sb8–O7 | 2.290 | 1 | 0.428 | 1.17 | 1.12 |
| Sb20–O26 | 2.345 | 1 | 0.380 | 1.20 | 1.15 |
| Zn1–O13 | 1.919 | 1 | 0.673 | 0.94 | 0.98 |
| Zn1–O17 | 1.927 | 1 | 0.654 | 0.94 | 0.98 |
| Zn2–O26 | 1.941 | 1 | 0.640 | 0.95 | 0.99 |
| Zn2–O36 | 1.958 | 1 | 0.612 | 0.96 | 1.00 |
| Zn1–O7 | 1.976 | 1 | 0.585 | 0.97 | 1.01 |
| Zn2–O32 | 1.982 | 1 | 0.587 | 0.97 | 1.01 |
| Zn1–O15 | 2.053 | 1 | 0.498 | 0.99 | 1.07 |
| Zn2–O34 | 2.078 | 1 | 0.469 | 1.00 | 1.08 |

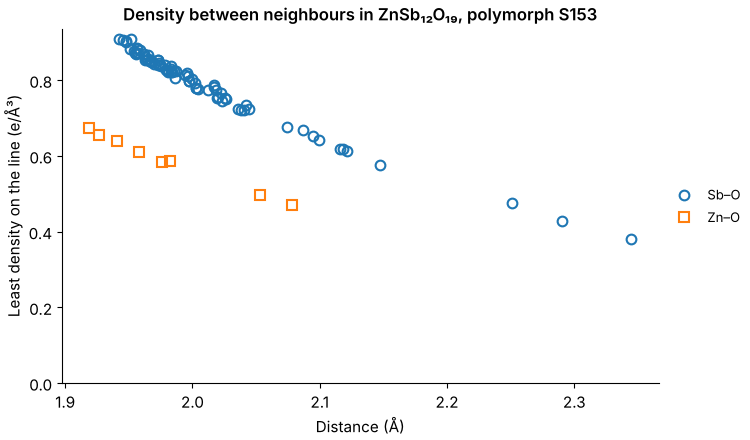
The least electron density on the straight line between each pair of neighbours, against their distance.

This is the density in e/Å³ along the densest contact of each pair of elements, against the share of the way from the first atom to the second.

| Share | Sb–O, 1.95 Å | Zn–O, 1.92 Å |
| --- | --- | --- |
| 0.15 | 38.3 | 45.3 |
| 0.20 | 25.1 | 22 |
| 0.25 | 13.8 | 9.37 |
| 0.30 | 6.49 | 4 |
| 0.35 | 3.05 | 1.86 |
| 0.40 | 1.61 | 1.02 |
| 0.45 | 1.06 | 0.724 |
| 0.50 | 0.912 | 0.678 |
| 0.55 | 0.962 | 0.787 |
| 0.60 | 1.18 | 1.05 |
| 0.65 | 1.59 | 1.52 |
| 0.70 | 2.23 | 2.26 |
| 0.75 | 3.21 | 3.36 |
| 0.80 | 4.55 | 4.89 |
| 0.85 | 6.25 | 6.81 |

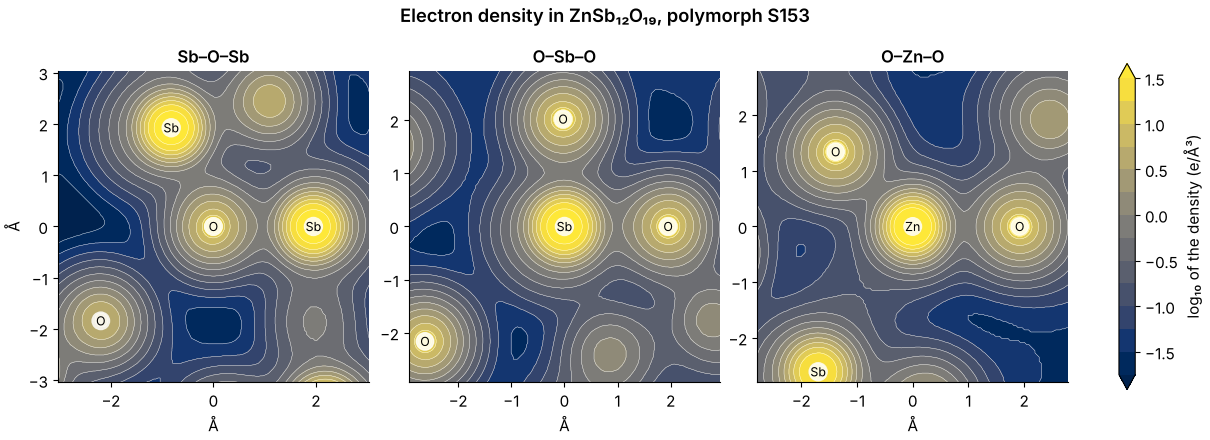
The density of all electrons in planes through Sb–O–Sb, O–Sb–O and O–Zn–O, with contours a quarter of a decade apart. Atoms within 0.35 Å of a plane are labelled.

The electron localisation function, ELF, is near 1 where electrons pair, 0.5 in a uniform gas, and near 0 between closed shells. It was found from the smooth valence orbitals on a grid of 42×48×126 points, so it is only qualitative near a nucleus, and means nothing inside the cores. These are its values along the same lines.

| Share | Sb–O | Zn–O |
| --- | --- | --- |
| 0.25 | 0.04 | 0.03 |
| 0.30 | 0.11 | 0.07 |
| 0.35 | 0.20 | 0.12 |
| 0.40 | 0.29 | 0.15 |
| 0.45 | 0.34 | 0.18 |
| 0.50 | 0.41 | 0.26 |
| 0.55 | 0.52 | 0.45 |
| 0.60 | 0.67 | 0.69 |
| 0.65 | 0.78 | 0.83 |
| 0.70 | 0.81 | 0.85 |
| 0.75 | 0.78 | 0.83 |

| Pair | Mean ELF where the density is least |
| --- | --- |
| Sb–O | 0.38 |
| Zn–O | 0.19 |

Its maxima above 0.6 that lie over 0.45 Å from every nucleus mark bonding pairs, lone pairs, or the closed outer shell of an anion or a cation. One this close to a heavy atom can lie inside its core. In a void with almost no density the function is unreliable. Those over 0.5 Å beyond the nearest atom's covalent radius aren't listed. This is the highest beside each site.

| Nearest site | ELF | Fractional position | Distance (Å) | Next nearest | Its distance (Å) |
| --- | --- | --- | --- | --- | --- |
| Sb15 | 0.93 | 0.095 0.021 0.429 | 1.53 | O34 | 2.95 |
| Sb8 | 0.93 | 0.214 0.333 0.690 | 1.48 | O7 | 2.85 |
| Sb22 | 0.92 | 0.381 0.688 0.349 | 1.51 | O38 | 2.86 |
| Sb1 | 0.92 | 0.262 0.125 0.571 | 1.49 | O4 | 2.88 |
| Sb10 | 0.91 | 0.357 0.125 0.857 | 1.53 | O3 | 2.84 |
| Sb2 | 0.91 | 0.286 0.104 0.698 | 1.49 | O13 | 2.70 |
| Sb3 | 0.90 | 0.095 0.521 0.937 | 1.46 | O1 | 2.50 |
| Sb20 | 0.90 | 0.214 0.833 0.183 | 1.44 | O24 | 2.70 |
| Sb4 | 0.90 | 0.000 0.062 0.587 | 1.51 | O4 | 3.02 |
| Sb14 | 0.90 | 0.333 0.625 0.198 | 1.48 | O32 | 2.84 |
| Sb9 | 0.89 | 0.071 0.833 0.571 | 1.45 | O21 | 2.82 |
| Sb18 | 0.89 | 0.810 0.854 0.540 | 1.47 | O9 | 2.66 |
| O32 | 0.89 | 0.048 0.500 0.230 | 0.57 | Zn2 | 2.23 |
| Sb11 | 0.89 | 0.452 0.604 0.913 | 1.47 | O1 | 2.47 |
| Sb13 | 0.89 | 0.190 0.625 0.087 | 1.45 | O23 | 2.68 |
| Sb19 | 0.88 | 0.643 0.625 0.310 | 1.43 | O38 | 2.59 |
| Sb7 | 0.88 | 0.595 0.167 0.817 | 1.42 | O19 | 2.66 |
| O34 | 0.88 | 0.190 0.167 0.294 | 0.59 | Sb20 | 2.24 |
| O37 | 0.88 | 0.048 0.396 0.341 | 0.59 | Sb19 | 2.20 |
| Sb24 | 0.88 | 0.976 0.229 0.468 | 1.44 | O4 | 2.70 |
| O18 | 0.88 | 0.905 0.938 0.889 | 0.59 | Sb10 | 2.21 |
| O14 | 0.88 | 0.548 0.417 0.770 | 0.60 | Sb11 | 2.26 |
| O1 | 0.88 | 0.214 0.750 0.937 | 0.62 | Sb10 | 2.27 |
| O13 | 0.88 | 0.000 0.042 0.738 | 0.56 | Sb7 | 2.20 |
| O5 | 0.88 | 0.357 0.479 0.595 | 0.60 | Sb1 | 2.16 |
| O10 | 0.88 | 0.381 0.417 0.000 | 0.63 | Sb21 | 2.23 |
| O9 | 0.88 | 0.619 0.896 0.627 | 0.59 | Sb4 | 2.26 |
| O23 | 0.88 | 0.548 0.646 0.048 | 0.61 | Sb13 | 2.23 |
| O11 | 0.88 | 0.048 0.333 0.794 | 0.60 | Sb3 | 2.22 |
| O33 | 0.88 | 0.524 0.938 0.254 | 0.57 | Sb23 | 2.25 |
| O31 | 0.88 | 0.667 0.729 0.206 | 0.62 | Sb16 | 2.24 |
| O20 | 0.88 | 0.310 0.271 0.429 | 0.59 | Sb1 | 2.17 |
| O28 | 0.88 | 0.643 0.333 0.151 | 0.66 | Sb16 | 2.25 |
| O19 | 0.88 | 0.524 0.896 0.810 | 0.61 | Sb11 | 2.19 |
| O3 | 0.88 | 0.619 0.042 0.929 | 0.65 | Sb12 | 2.20 |
| O36 | 0.88 | 0.786 0.229 0.341 | 0.63 | Zn2 | 2.13 |
| O30 | 0.88 | 0.048 0.833 0.286 | 0.59 | Sb15 | 2.23 |
| O25 | 0.88 | 0.929 0.958 0.056 | 0.63 | Sb12 | 2.30 |
| O22 | 0.88 | 0.690 0.562 0.429 | 0.61 | Sb18 | 2.22 |
| O29 | 0.88 | 0.405 0.896 0.500 | 0.60 | Sb18 | 2.15 |
| O35 | 0.88 | 0.214 0.271 0.159 | 0.60 | Sb14 | 2.14 |
| O24 | 0.88 | 0.381 0.021 0.063 | 0.63 | Sb13 | 2.20 |
| O38 | 0.88 | 0.500 0.396 0.310 | 0.58 | Sb23 | 2.24 |
| Sb23 | 0.88 | 0.381 0.021 0.389 | 1.46 | O29 | 2.55 |
| O12 | 0.88 | 0.690 0.250 0.706 | 0.61 | Sb4 | 2.20 |
| Sb6 | 0.88 | 0.738 0.312 0.056 | 1.45 | O28 | 2.58 |
| O4 | 0.87 | 0.667 0.167 0.548 | 0.57 | Sb1 | 2.28 |
| O21 | 0.87 | 0.048 0.667 0.452 | 0.57 | Sb22 | 2.23 |
| O16 | 0.87 | 0.238 0.750 0.667 | 0.61 | Sb2 | 2.13 |
| O6 | 0.87 | 0.000 0.479 0.579 | 0.62 | Sb24 | 2.33 |
| O2 | 0.87 | 0.000 0.125 0.968 | 0.56 | Sb10 | 2.18 |
| O15 | 0.87 | 0.238 0.646 0.810 | 0.62 | Sb11 | 2.04 |
| O26 | 0.87 | 0.952 0.125 0.151 | 0.60 | Sb17 | 2.07 |
| O8 | 0.87 | 0.667 0.417 0.897 | 0.57 | Sb11 | 2.19 |
| O27 | 0.87 | 0.690 0.833 0.381 | 0.62 | Sb18 | 2.24 |
| O7 | 0.87 | 0.976 0.667 0.675 | 0.59 | Zn1 | 2.10 |
| Sb16 | 0.87 | 0.929 0.542 0.079 | 1.43 | O25 | 2.80 |
| O17 | 0.86 | 0.786 0.688 0.849 | 0.57 | Zn1 | 2.03 |
| Sb21 | 0.86 | 0.048 0.375 0.056 | 1.38 | O2 | 2.61 |
| Sb12 | 0.85 | 0.833 0.667 0.968 | 1.39 | Sb3 | 2.53 |
| Sb17 | 0.84 | 0.571 0.104 0.119 | 1.38 | O24 | 2.41 |
| Sb5 | 0.83 | 0.595 0.625 0.619 | 1.39 | O5 | 2.29 |

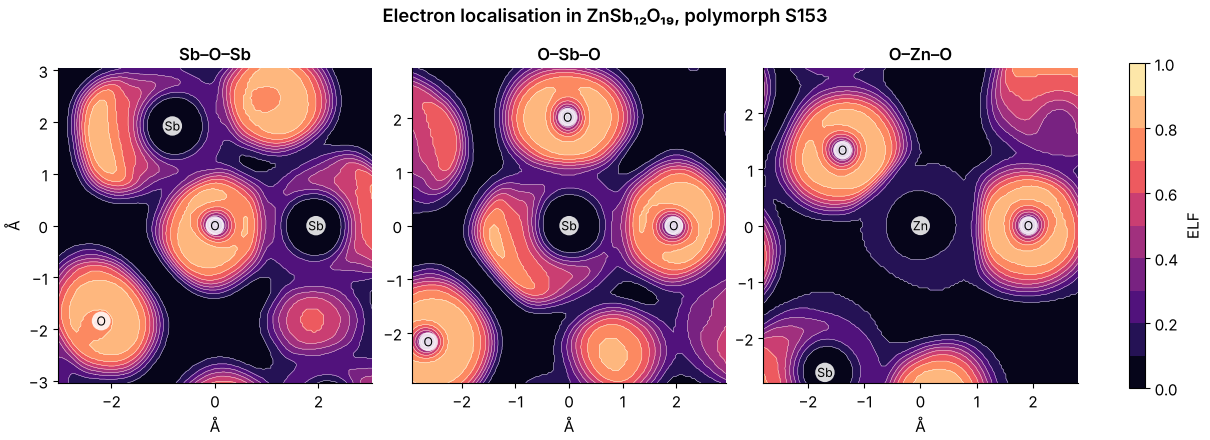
The electron localisation function of the valence electrons in planes through Sb–O–Sb, O–Sb–O and O–Zn–O. Atoms within 0.35 Å of a plane are labelled, and values inside their cores mean nothing. Any specks or ragged edges where the density is low are numerical noise.

VASP averages an electron's electrostatic energy in the smooth density over a small sphere round each nucleus. Between atoms of one element, a lower energy tends to bind the core electrons more tightly. It isn't a core level, which also feels exchange and correlation, and the true shape of the atom's own shells inside its sphere. So calculated core levels can split by more or less. These are VASP's values in eV, with the atoms in order of atomic number.

```
 average (electrostatic) potential at core
       1-120.3187       2-120.2901       3-120.4095       4-120.3498       5-120.2842
       6-120.2099       7-119.8868       8-120.1091       9-120.4208      10-120.2601
      11-120.3717      12-120.4451      13-120.7737      14-119.6752      15-120.0890
      16-120.1423      17-120.3921      18-120.1861      19-120.1593      20-120.2871
      21-120.1911      22-120.3173      23-120.3186      24-120.3951      25-120.2895
      26-120.1233      27-120.0761      28-120.6440      29-120.1833      30-120.3783
      31-120.5749      32-120.9265      33-119.8828      34-120.1245      35-120.3180
      36-120.6602      37-120.1000      38-120.3054      39 -68.8298      40 -69.1005
      41 -88.8990      42 -88.8249      43 -88.7145      44 -89.0329      45 -88.5213
      46 -88.7698      47 -88.8441      48 -88.5226      49 -88.7105      50 -88.7559
      51 -88.4724      52 -88.8635      53 -88.9093      54 -88.9243      55 -88.7918
      56 -89.1786      57 -88.6981      58 -88.7055      59 -88.9028      60 -88.6795
      61 -88.8099      62 -88.6837      63 -88.5886      64 -88.7896
```

| Site | Energy at the core (eV) | Below the element's mean (eV) | Madelung potential of the Bader charges (V) | Of the nominal charges (V) |
| --- | --- | --- | --- | --- |
| Zn1 | -68.830 | -0.14 | -19.82 | -30.74 |
| Zn2 | -69.100 | +0.14 | -19.70 | -30.88 |
| Sb1 | -88.899 | +0.12 | -18.15 | -28.31 |
| Sb2 | -88.825 | +0.05 | -18.96 | -29.88 |
| Sb3 | -88.715 | -0.06 | -20.21 | -31.42 |
| Sb4 | -89.033 | +0.26 | -17.76 | -27.84 |
| Sb5 | -88.521 | -0.25 | -20.89 | -32.32 |
| Sb6 | -88.770 | 0.00 | -18.22 | -28.55 |
| Sb7 | -88.844 | +0.07 | -22.01 | -34.10 |
| Sb8 | -88.523 | -0.25 | -21.23 | -32.97 |
| Sb9 | -88.710 | -0.06 | -18.89 | -28.94 |
| Sb10 | -88.756 | -0.02 | -20.65 | -32.08 |
| Sb11 | -88.472 | -0.30 | -21.51 | -33.46 |
| Sb12 | -88.864 | +0.09 | -18.38 | -28.45 |
| Sb13 | -88.909 | +0.13 | -17.87 | -27.45 |
| Sb14 | -88.924 | +0.15 | -19.91 | -31.36 |
| Sb15 | -88.792 | +0.02 | -20.52 | -32.29 |
| Sb16 | -89.179 | +0.40 | -16.69 | -26.51 |
| Sb17 | -88.698 | -0.08 | -20.13 | -31.22 |
| Sb18 | -88.706 | -0.07 | -18.56 | -29.22 |
| Sb19 | -88.903 | +0.13 | -21.86 | -34.45 |
| Sb20 | -88.680 | -0.10 | -21.28 | -33.21 |
| Sb21 | -88.810 | +0.04 | -18.49 | -28.30 |
| Sb22 | -88.684 | -0.09 | -21.49 | -33.58 |
| Sb23 | -88.589 | -0.19 | -22.51 | -35.11 |
| Sb24 | -88.790 | +0.01 | -19.24 | -29.86 |
| O1 | -120.319 | +0.03 | +14.19 | +22.40 |
| O2 | -120.290 | 0.00 | +14.01 | +21.92 |
| O3 | -120.409 | +0.12 | +12.73 | +20.58 |
| O4 | -120.350 | +0.06 | +14.65 | +23.12 |
| O5 | -120.284 | 0.00 | +13.69 | +21.60 |
| O6 | -120.210 | -0.08 | +14.65 | +22.86 |
| O7 | -119.887 | -0.40 | +12.20 | +18.61 |
| O8 | -120.109 | -0.18 | +13.31 | +20.84 |
| O9 | -120.421 | +0.13 | +14.27 | +22.68 |
| O10 | -120.260 | -0.03 | +14.39 | +23.03 |
| O11 | -120.372 | +0.09 | +12.07 | +18.33 |
| O12 | -120.445 | +0.16 | +12.85 | +20.02 |
| O13 | -120.774 | +0.49 | +13.47 | +20.67 |
| O14 | -119.675 | -0.61 | +11.40 | +17.45 |
| O15 | -120.089 | -0.20 | +12.02 | +18.11 |
| O16 | -120.142 | -0.14 | +13.31 | +20.71 |
| O17 | -120.392 | +0.11 | +11.82 | +17.99 |
| O18 | -120.186 | -0.10 | +11.59 | +17.89 |
| O19 | -120.159 | -0.13 | +12.52 | +19.24 |
| O20 | -120.287 | 0.00 | +12.94 | +20.12 |
| O21 | -120.191 | -0.09 | +13.82 | +21.23 |
| O22 | -120.317 | +0.03 | +12.12 | +19.30 |
| O23 | -120.319 | +0.03 | +15.40 | +24.50 |
| O24 | -120.395 | +0.11 | +13.94 | +22.02 |
| O25 | -120.290 | 0.00 | +15.08 | +23.89 |
| O26 | -120.123 | -0.16 | +12.49 | +19.21 |
| O27 | -120.076 | -0.21 | +13.16 | +20.26 |
| O28 | -120.644 | +0.36 | +13.88 | +21.78 |
| O29 | -120.183 | -0.10 | +14.32 | +22.59 |
| O30 | -120.378 | +0.09 | +11.90 | +17.95 |
| O31 | -120.575 | +0.29 | +13.01 | +20.59 |
| O32 | -120.927 | +0.64 | +13.07 | +20.21 |
| O33 | -119.883 | -0.40 | +11.43 | +17.05 |
| O34 | -120.124 | -0.16 | +11.04 | +16.36 |
| O35 | -120.318 | +0.03 | +12.87 | +19.92 |
| O36 | -120.660 | +0.37 | +11.11 | +16.60 |
| O37 | -120.100 | -0.19 | +10.89 | +16.62 |
| O38 | -120.305 | +0.02 | +11.38 | +17.13 |

The Madelung potentials are Ewald sums over point charges at the other nuclei. A higher one binds electrons more tightly, but it leaves out the atom's own charge and the shapes of its neighbours, so it need not follow small shifts. Their energy, E = ½ Σ qV, is -12.51 eV per atom with the Bader charges and -30.29 with the nominal ones.

## Thermal conductivity of the lattice of polymorph S153

The phonons here are calculated in the learned interatomic potential that was used for the structure search.

Phonons carry heat in two ways. Each mode travels as a particle until it is scattered, which gives κ = Σ c·v·v·τ/V from its heat capacity c, group velocity v and lifetime τ. Where branches lie closer together than their widths, heat also passes between them like a wave. That second part, the coherence, comes from the terms of the Green–Kubo formula that join two different branches at one wave vector, each weighted by a Lorentzian of their difference in frequency with the sum of their widths. It is negligible in simple crystals, but its share grows with temperature, and it can dominate in large or soft cells. Both need the modes' widths, and so the cubic part of the energy.

### Polymorph S153

The structure (64 atoms in the primitive cell) is at rest in the potential, and its harmonic constants come from a supercell of 2368 atoms.

#### How anharmonic it is

Six supercells were drawn at each temperature from the harmonic phonons' own distribution of displacements, with zero-point motion and without modes under 0.3 THz. The measure is the rms of the force that the harmonic constants miss, over the rms of the whole force. The test's supercell is smaller than the phonons', and has harmonic constants of its own. Perturbation theory is taken here to be rough where that passes 0.4.

| T (K) | All atoms | O | Zn | Sb |
| --- | --- | --- | --- | --- |
| 100 | 0.198 | 0.183 | 0.282 | 0.213 |
| 300 | 0.279 | 0.274 | 0.393 | 0.277 |
| 600 | 0.409 | 0.414 | 0.681 | 0.366 |

#### Third-order force constants

Each atom of the primitive cell was moved by ±0.03 Å along each axis, together with each atom within 5.59 Å of it, in a supercell of 256 atoms. That took 95,472 supercells. From the force F on a third atom, Φ = −[F(+,+) − F(+,−) − F(−,+) + F(−,−)]/(4h²), where h is the step. The constants were kept for the 53,440 ordered sets of three atoms, the first in the primitive cell, that all lie within that range of one another. They should not depend on the order of the three, and averaging over the orders changed them by 0.65%. They should also sum to zero over any one atom, since moving the whole crystal costs nothing. The cut-off breaks that rule slightly, and restoring it changed them by 0.90%.

#### Widths

A mode decays into two others, or merges with one, at a rate given by the golden rule, and its width is that rate over 2π. The sum runs over a mesh of 90 wave vectors, of which 46 are distinct, with tetrahedra for the conservation of energy. Natural isotopes add a width that doesn't depend on temperature. Widths here are full widths in THz, and a lifetime is τ = 1/(2π × width). These are the optical modes at Γ. The rule fails for a mode that is wider than its frequency, and overstates the isotopes' width in a flat branch. No separate long-range electric term is added to the phonons, so the splitting of longitudinal from transverse optical modes is missing at Γ and rough near it.

| Mode | THz | Width at 100 K | 300 K | 600 K | From isotopes | Lifetime at 300 K (ps) |
| --- | --- | --- | --- | --- | --- | --- |
| 4 | 0.53 | 0.0519 | 0.1625 | 0.3270 | 0.0000 | 0.980 |
| 5 | 0.66 | 0.0094 | 0.0302 | 0.0609 | 0.0000 | 5.27 |
| 6 | 0.76 | 0.0148 | 0.0479 | 0.0969 | 0.0000 | 3.32 |
| 7 | 0.82 | 0.0091 | 0.0295 | 0.0597 | 0.0000 | 5.39 |
| 8 | 0.93 | 0.0311 | 0.1002 | 0.2026 | 0.0000 | 1.59 |
| 9 | 1.08 | 0.0224 | 0.0724 | 0.1463 | 0.0000 | 2.20 |
| 10 | 1.17 | 0.0174 | 0.0569 | 0.1155 | 0.0000 | 2.79 |
| 11 | 1.20 | 0.0365 | 0.1160 | 0.2339 | 0.0000 | 1.37 |
| 12 | 1.26 | 0.0421 | 0.1361 | 0.2753 | 0.0001 | 1.17 |
| 13 | 1.40 | 0.0577 | 0.1865 | 0.3776 | 0.0001 | 0.853 |
| 14 | 1.45 | 0.0676 | 0.2109 | 0.4245 | 0.0001 | 0.755 |
| 15 | 1.49 | 0.0754 | 0.2341 | 0.4708 | 0.0001 | 0.680 |
| 16 | 1.58 | 0.0336 | 0.1134 | 0.2309 | 0.0001 | 1.40 |
| 17 | 1.64 | 0.0373 | 0.1214 | 0.2459 | 0.0001 | 1.31 |
| 18 | 1.69 | 0.0368 | 0.1168 | 0.2356 | 0.0001 | 1.36 |
| 19 | 1.75 | 0.0270 | 0.0885 | 0.1795 | 0.0002 | 1.79 |
| 20 | 1.78 | 0.0293 | 0.0958 | 0.1944 | 0.0001 | 1.66 |
| 21 | 1.81 | 0.0410 | 0.1318 | 0.2666 | 0.0001 | 1.21 |
| 22 | 1.91 | 0.0465 | 0.1482 | 0.2993 | 0.0002 | 1.07 |
| 23 | 1.95 | 0.0278 | 0.0896 | 0.1815 | 0.0002 | 1.77 |
| 24 | 2.02 | 0.0432 | 0.1454 | 0.2964 | 0.0001 | 1.09 |
| 25 | 2.07 | 0.0305 | 0.0974 | 0.1969 | 0.0002 | 1.63 |
| 26 | 2.10 | 0.0248 | 0.0820 | 0.1667 | 0.0001 | 1.94 |
| 27 | 2.16 | 0.0349 | 0.1142 | 0.2316 | 0.0002 | 1.39 |
| 28 | 2.19 | 0.0417 | 0.1342 | 0.2718 | 0.0002 | 1.18 |
| 29 | 2.27 | 0.0481 | 0.1531 | 0.3097 | 0.0002 | 1.04 |
| 30 | 2.37 | 0.0434 | 0.1367 | 0.2757 | 0.0001 | 1.16 |
| 31 | 2.46 | 0.0389 | 0.1283 | 0.2609 | 0.0003 | 1.24 |
| 32 | 2.51 | 0.0306 | 0.0999 | 0.2030 | 0.0003 | 1.59 |
| 33 | 2.54 | 0.0456 | 0.1468 | 0.2975 | 0.0002 | 1.08 |
| 34 | 2.66 | 0.0327 | 0.1066 | 0.2168 | 0.0003 | 1.49 |
| 35 | 2.70 | 0.0296 | 0.0964 | 0.1957 | 0.0005 | 1.64 |
| 36 | 2.82 | 0.0340 | 0.1101 | 0.2235 | 0.0003 | 1.44 |
| 37 | 2.92 | 0.0714 | 0.2246 | 0.4533 | 0.0002 | 0.708 |
| 38 | 3.09 | 0.0562 | 0.1868 | 0.3811 | 0.0016 | 0.845 |
| 39 | 3.10 | 0.0659 | 0.2158 | 0.4391 | 0.0006 | 0.736 |
| 40 | 3.11 | 0.0595 | 0.1950 | 0.3964 | 0.0007 | 0.813 |
| 41 | 3.21 | 0.0777 | 0.2508 | 0.5092 | 0.0004 | 0.634 |
| 42 | 3.31 | 0.0708 | 0.2234 | 0.4521 | 0.0005 | 0.711 |
| 43 | 3.38 | 0.0739 | 0.2381 | 0.4829 | 0.0004 | 0.667 |
| 44 | 3.46 | 0.0607 | 0.1973 | 0.4021 | 0.0002 | 0.806 |
| 45 | 3.51 | 0.0419 | 0.1360 | 0.2766 | 0.0005 | 1.17 |
| 46 | 3.56 | 0.0537 | 0.1707 | 0.3458 | 0.0006 | 0.929 |
| 47 | 3.60 | 0.0709 | 0.2264 | 0.4599 | 0.0003 | 0.702 |
| 48 | 3.74 | 0.0633 | 0.2087 | 0.4255 | 0.0004 | 0.761 |
| 49 | 3.81 | 0.0518 | 0.1647 | 0.3339 | 0.0003 | 0.965 |
| 50 | 3.88 | 0.0446 | 0.1437 | 0.2927 | 0.0018 | 1.09 |
| 51 | 3.92 | 0.0520 | 0.1669 | 0.3391 | 0.0007 | 0.950 |
| 52 | 3.99 | 0.0546 | 0.1800 | 0.3673 | 0.0006 | 0.882 |
| 53 | 4.06 | 0.0608 | 0.1994 | 0.4064 | 0.0008 | 0.795 |
| 54 | 4.16 | 0.0596 | 0.1935 | 0.3954 | 0.0005 | 0.820 |
| 55 | 4.22 | 0.0488 | 0.1641 | 0.3364 | 0.0002 | 0.969 |
| 56 | 4.32 | 0.0480 | 0.1629 | 0.3344 | 0.0004 | 0.975 |
| 57 | 4.34 | 0.0460 | 0.1578 | 0.3251 | 0.0005 | 1.01 |
| 58 | 4.40 | 0.0628 | 0.2050 | 0.4191 | 0.0012 | 0.772 |
| 59 | 4.42 | 0.0599 | 0.1967 | 0.4013 | 0.0003 | 0.808 |
| 60 | 4.52 | 0.0455 | 0.1484 | 0.3028 | 0.0010 | 1.07 |
| 61 | 4.55 | 0.0718 | 0.2285 | 0.4640 | 0.0009 | 0.694 |
| 62 | 4.58 | 0.0434 | 0.1509 | 0.3116 | 0.0005 | 1.05 |
| 63 | 4.67 | 0.0540 | 0.1774 | 0.3635 | 0.0017 | 0.889 |
| 64 | 4.74 | 0.0599 | 0.1995 | 0.4090 | 0.0019 | 0.790 |
| 65 | 4.77 | 0.0541 | 0.1855 | 0.3816 | 0.0002 | 0.857 |
| 66 | 4.85 | 0.0515 | 0.1746 | 0.3598 | 0.0005 | 0.909 |
| 67 | 4.91 | 0.0467 | 0.1557 | 0.3194 | 0.0017 | 1.01 |
| 68 | 4.97 | 0.0457 | 0.1533 | 0.3154 | 0.0040 | 1.01 |
| 69 | 5.02 | 0.0559 | 0.1897 | 0.3906 | 0.0003 | 0.838 |
| 70 | 5.17 | 0.0442 | 0.1485 | 0.3059 | 0.0009 | 1.07 |
| 71 | 5.26 | 0.0508 | 0.1715 | 0.3536 | 0.0010 | 0.922 |
| 72 | 5.30 | 0.0552 | 0.1842 | 0.3785 | 0.0006 | 0.861 |
| 73 | 5.34 | 0.0577 | 0.1888 | 0.3865 | 0.0009 | 0.839 |
| 74 | 5.44 | 0.0498 | 0.1655 | 0.3403 | 0.0010 | 0.956 |
| 75 | 5.47 | 0.0491 | 0.1630 | 0.3343 | 0.0019 | 0.965 |
| 76 | 5.55 | 0.0573 | 0.2026 | 0.4201 | 0.0002 | 0.785 |
| 77 | 5.65 | 0.0662 | 0.2173 | 0.4456 | 0.0007 | 0.730 |
| 78 | 5.71 | 0.0635 | 0.2087 | 0.4278 | 0.0016 | 0.757 |
| 79 | 5.87 | 0.0695 | 0.2285 | 0.4681 | 0.0007 | 0.694 |
| 80 | 5.91 | 0.0844 | 0.2723 | 0.5555 | 0.0008 | 0.583 |
| 81 | 6.01 | 0.0676 | 0.2156 | 0.4396 | 0.0011 | 0.734 |
| 82 | 6.09 | 0.0781 | 0.2552 | 0.5214 | 0.0002 | 0.623 |
| 83 | 6.15 | 0.0702 | 0.2334 | 0.4799 | 0.0008 | 0.680 |
| 84 | 6.20 | 0.0657 | 0.2191 | 0.4512 | 0.0015 | 0.721 |
| 85 | 6.27 | 0.0791 | 0.2623 | 0.5383 | 0.0011 | 0.604 |
| 86 | 6.60 | 0.0624 | 0.2128 | 0.4406 | 0.0011 | 0.744 |
| 87 | 6.64 | 0.0887 | 0.3016 | 0.6235 | 0.0012 | 0.525 |
| 88 | 6.74 | 0.0749 | 0.2638 | 0.5477 | 0.0082 | 0.585 |
| 89 | 6.87 | 0.0671 | 0.2264 | 0.4665 | 0.0009 | 0.700 |
| 90 | 6.94 | 0.0750 | 0.2547 | 0.5248 | 0.0015 | 0.621 |
| 91 | 7.07 | 0.0593 | 0.2215 | 0.4617 | 0.0001 | 0.718 |
| 92 | 7.11 | 0.0938 | 0.3200 | 0.6599 | 0.0008 | 0.496 |
| 93 | 7.14 | 0.0889 | 0.3066 | 0.6352 | 0.0018 | 0.516 |
| 94 | 7.26 | 0.0826 | 0.2850 | 0.5902 | 0.0011 | 0.556 |
| 95 | 7.36 | 0.0753 | 0.2705 | 0.5653 | 0.0020 | 0.584 |
| 96 | 7.49 | 0.0687 | 0.2420 | 0.5023 | 0.0010 | 0.655 |
| 97 | 7.58 | 0.0765 | 0.2635 | 0.5462 | 0.0086 | 0.585 |
| 98 | 7.65 | 0.0822 | 0.2864 | 0.5943 | 0.0043 | 0.547 |
| 99 | 7.80 | 0.0773 | 0.2847 | 0.5950 | 0.0009 | 0.557 |
| 100 | 7.87 | 0.0654 | 0.2582 | 0.5464 | 0.0010 | 0.614 |
| 101 | 7.96 | 0.0704 | 0.2552 | 0.5309 | 0.0026 | 0.617 |
| 102 | 8.08 | 0.0796 | 0.2702 | 0.5577 | 0.0112 | 0.566 |
| 103 | 8.11 | 0.0588 | 0.2158 | 0.4508 | 0.0015 | 0.732 |
| 104 | 8.34 | 0.0504 | 0.1820 | 0.3807 | 0.0026 | 0.862 |
| 105 | 8.43 | 0.0559 | 0.2000 | 0.4180 | 0.0137 | 0.745 |
| 106 | 8.48 | 0.0725 | 0.2657 | 0.5541 | 0.0042 | 0.590 |
| 107 | 8.63 | 0.1052 | 0.3451 | 0.7068 | 0.0012 | 0.460 |
| 108 | 8.75 | 0.0770 | 0.2580 | 0.5346 | 0.0027 | 0.611 |
| 109 | 8.83 | 0.0888 | 0.2851 | 0.5843 | 0.0007 | 0.557 |
| 110 | 8.90 | 0.0973 | 0.3068 | 0.6256 | 0.0033 | 0.513 |
| 111 | 8.94 | 0.0861 | 0.2785 | 0.5706 | 0.0007 | 0.570 |
| 112 | 9.03 | 0.1135 | 0.3318 | 0.6696 | 0.0006 | 0.479 |
| 113 | 9.62 | 0.1884 | 0.6403 | 1.3208 | 0.0000 | 0.249 |
| 114 | 10.44 | 0.1977 | 0.6378 | 1.3174 | 0.0011 | 0.249 |
| 115 | 10.51 | 0.1613 | 0.5009 | 1.0263 | 0.0055 | 0.314 |
| 116 | 10.73 | 0.1991 | 0.6171 | 1.2654 | 0.0000 | 0.258 |
| 117 | 10.93 | 0.2206 | 0.6016 | 1.2114 | 0.0110 | 0.260 |
| 118 | 11.11 | 0.2347 | 0.6397 | 1.2874 | 0.0003 | 0.249 |
| 119 | 11.22 | 0.1874 | 0.5703 | 1.1910 | 0.0019 | 0.278 |
| 120 | 11.34 | 0.1726 | 0.4866 | 0.9837 | 0.0065 | 0.323 |
| 121 | 11.36 | 0.2315 | 0.6573 | 1.3309 | 0.0054 | 0.240 |
| 122 | 11.48 | 0.1471 | 0.4177 | 0.8558 | 0.0027 | 0.379 |
| 123 | 11.56 | 0.1819 | 0.4886 | 0.9804 | 0.0021 | 0.324 |
| 124 | 11.69 | 0.1579 | 0.4102 | 0.8215 | 0.0087 | 0.380 |
| 125 | 11.72 | 0.1286 | 0.3600 | 0.7267 | 0.0029 | 0.439 |
| 126 | 11.82 | 0.1334 | 0.3705 | 0.7522 | 0.0027 | 0.426 |
| 127 | 12.04 | 0.1849 | 0.5144 | 1.0322 | 0.0016 | 0.308 |
| 128 | 12.08 | 0.1873 | 0.4662 | 0.9210 | 0.0027 | 0.339 |
| 129 | 12.14 | 0.1956 | 0.4898 | 0.9667 | 0.0070 | 0.320 |
| 130 | 12.28 | 0.1745 | 0.4591 | 0.9140 | 0.0016 | 0.345 |
| 131 | 12.34 | 0.1661 | 0.4243 | 0.8407 | 0.0021 | 0.373 |
| 132 | 12.71 | 0.1487 | 0.3621 | 0.7115 | 0.0136 | 0.424 |
| 133 | 12.76 | 0.1669 | 0.4146 | 0.8179 | 0.0054 | 0.379 |
| 134 | 12.82 | 0.1221 | 0.2980 | 0.5870 | 0.0072 | 0.521 |
| 135 | 12.92 | 0.1682 | 0.4368 | 0.8659 | 0.0058 | 0.360 |
| 136 | 12.95 | 0.2090 | 0.5586 | 1.1119 | 0.0019 | 0.284 |
| 137 | 13.21 | 0.1636 | 0.4043 | 0.7960 | 0.0021 | 0.392 |
| 138 | 13.31 | 0.1903 | 0.4453 | 0.8684 | 0.0242 | 0.339 |
| 139 | 13.35 | 0.2042 | 0.5072 | 0.9990 | 0.0028 | 0.312 |
| 140 | 13.47 | 0.2268 | 0.5399 | 1.0567 | 0.0068 | 0.291 |
| 141 | 13.57 | 0.1785 | 0.4684 | 0.9305 | 0.0032 | 0.337 |
| 142 | 13.65 | 0.1703 | 0.4120 | 0.8082 | 0.0012 | 0.385 |
| 143 | 13.77 | 0.1255 | 0.3167 | 0.6270 | 0.0090 | 0.489 |
| 144 | 13.85 | 0.1706 | 0.3838 | 0.7438 | 0.0056 | 0.409 |
| 145 | 14.04 | 0.1716 | 0.4128 | 0.8105 | 0.0085 | 0.378 |
| 146 | 14.20 | 0.1295 | 0.3216 | 0.6357 | 0.0282 | 0.455 |
| 147 | 14.26 | 0.2239 | 0.5123 | 0.9974 | 0.0031 | 0.309 |
| 148 | 14.32 | 0.1848 | 0.4039 | 0.7813 | 0.0150 | 0.380 |
| 149 | 14.50 | 0.1729 | 0.4068 | 0.7969 | 0.0053 | 0.386 |
| 150 | 14.53 | 0.1952 | 0.4384 | 0.8530 | 0.0118 | 0.353 |
| 151 | 15.13 | 0.2163 | 0.5226 | 1.0245 | 0.0074 | 0.300 |
| 152 | 15.67 | 0.1677 | 0.4167 | 0.8274 | 0.0115 | 0.372 |
| 153 | 16.45 | 0.1549 | 0.3830 | 0.7572 | 0.0117 | 0.403 |
| 154 | 16.62 | 0.2487 | 0.5684 | 1.1022 | 0.0131 | 0.274 |
| 155 | 16.80 | 0.1658 | 0.4072 | 0.8025 | 0.0294 | 0.365 |
| 156 | 16.97 | 0.1800 | 0.4197 | 0.8192 | 0.0041 | 0.376 |
| 157 | 17.44 | 0.1284 | 0.3173 | 0.6272 | 0.0059 | 0.492 |
| 158 | 17.61 | 0.1373 | 0.3503 | 0.6948 | 0.0111 | 0.440 |
| 159 | 17.89 | 0.1770 | 0.4502 | 0.8900 | 0.0104 | 0.346 |
| 160 | 18.05 | 0.1169 | 0.2848 | 0.5607 | 0.0094 | 0.541 |
| 161 | 18.30 | 0.1294 | 0.3298 | 0.6541 | 0.0021 | 0.479 |
| 162 | 18.42 | 0.1331 | 0.3428 | 0.6800 | 0.0087 | 0.453 |
| 163 | 18.49 | 0.1406 | 0.3702 | 0.7371 | 0.0099 | 0.419 |
| 164 | 18.73 | 0.1533 | 0.3305 | 0.6390 | 0.0092 | 0.468 |
| 165 | 18.88 | 0.0941 | 0.2457 | 0.4919 | 0.0348 | 0.567 |
| 166 | 18.92 | 0.0969 | 0.2648 | 0.5346 | 0.0173 | 0.564 |
| 167 | 19.10 | 0.1440 | 0.3499 | 0.6854 | 0.0005 | 0.454 |
| 168 | 19.28 | 0.1271 | 0.3237 | 0.6402 | 0.0040 | 0.486 |
| 169 | 19.36 | 0.1116 | 0.2983 | 0.6014 | 0.0268 | 0.490 |
| 170 | 19.48 | 0.1317 | 0.3344 | 0.6615 | 0.0011 | 0.474 |
| 171 | 19.81 | 0.1774 | 0.3894 | 0.7456 | 0.0014 | 0.407 |
| 172 | 20.18 | 0.1753 | 0.3993 | 0.7686 | 0.0041 | 0.395 |
| 173 | 20.41 | 0.1764 | 0.4066 | 0.7831 | 0.0038 | 0.388 |
| 174 | 20.52 | 0.2039 | 0.4458 | 0.8502 | 0.0053 | 0.353 |
| 175 | 20.92 | 0.1848 | 0.4055 | 0.7738 | 0.0038 | 0.389 |
| 176 | 21.01 | 0.1540 | 0.3390 | 0.6474 | 0.0058 | 0.462 |
| 177 | 21.07 | 0.1659 | 0.3580 | 0.6799 | 0.0025 | 0.442 |
| 178 | 21.17 | 0.1779 | 0.3889 | 0.7421 | 0.0016 | 0.408 |
| 179 | 21.42 | 0.2083 | 0.4348 | 0.8197 | 0.0031 | 0.363 |
| 180 | 21.66 | 0.1965 | 0.3646 | 0.6695 | 0.0032 | 0.433 |
| 181 | 21.78 | 0.2554 | 0.5507 | 1.0428 | 0.0036 | 0.287 |
| 182 | 21.96 | 0.1916 | 0.3713 | 0.6881 | 0.0053 | 0.423 |
| 183 | 22.22 | 0.1501 | 0.2953 | 0.5482 | 0.0140 | 0.515 |
| 184 | 22.42 | 0.2104 | 0.4110 | 0.7617 | 0.0036 | 0.384 |
| 185 | 22.43 | 0.3080 | 0.5509 | 1.0011 | 0.0007 | 0.289 |
| 186 | 22.62 | 0.2575 | 0.4485 | 0.8094 | 0.0000 | 0.355 |
| 187 | 22.66 | 0.1724 | 0.3266 | 0.6012 | 0.0047 | 0.480 |
| 188 | 22.85 | 0.2378 | 0.4390 | 0.8014 | 0.0087 | 0.355 |
| 189 | 23.04 | 0.1545 | 0.2981 | 0.5497 | 0.0272 | 0.489 |
| 190 | 23.18 | 0.1759 | 0.3450 | 0.6386 | 0.0103 | 0.448 |
| 191 | 23.30 | 0.1655 | 0.2975 | 0.5392 | 0.0034 | 0.529 |
| 192 | 23.62 | 0.1582 | 0.2804 | 0.5059 | 0.0013 | 0.565 |

Over the whole mesh at 300 K, with the branches numbered by frequency and the means weighted by heat capacity:

| Branch | Mean THz | Heat capacity (kJ/(m³ K)) | Mean speed (km/s) | Mean width (THz) | Particle conductivity (mW/(m K)) |
| --- | --- | --- | --- | --- | --- |
| 1 | 0.57 | 11.9 | 0.843 | 0.0849 | 14.7 |
| 2 | 0.67 | 12.2 | 0.811 | 0.0667 | 16.7 |
| 3 | 0.77 | 12.2 | 0.819 | 0.0674 | 13.6 |
| 4 | 0.85 | 12.3 | 0.789 | 0.0672 | 10.0 |
| 5 | 0.93 | 12.3 | 0.831 | 0.0704 | 10.8 |
| 6 | 1.01 | 12.3 | 0.732 | 0.0717 | 7.2 |
| 7 | 1.09 | 12.3 | 0.639 | 0.0763 | 5.3 |
| 8 | 1.17 | 12.3 | 0.533 | 0.0834 | 2.8 |
| 9 | 1.23 | 12.3 | 0.540 | 0.0874 | 2.7 |
| 10 | 1.29 | 12.3 | 0.469 | 0.0868 | 2.0 |
| 11 | 1.35 | 12.3 | 0.441 | 0.0924 | 1.8 |
| 12 | 1.41 | 12.3 | 0.469 | 0.0990 | 1.7 |
| 13 | 1.48 | 12.3 | 0.310 | 0.1111 | 0.8 |
| 14 | 1.53 | 12.3 | 0.380 | 0.1059 | 1.2 |
| 15 | 1.59 | 12.3 | 0.303 | 0.0978 | 0.8 |
| 16 | 1.65 | 12.3 | 0.320 | 0.1024 | 0.9 |
| 17 | 1.70 | 12.3 | 0.317 | 0.0939 | 0.9 |
| 18 | 1.73 | 12.3 | 0.270 | 0.0998 | 0.6 |
| 19 | 1.78 | 12.3 | 0.282 | 0.1006 | 0.6 |
| 20 | 1.83 | 12.3 | 0.288 | 0.1026 | 0.7 |
| 21 | 1.88 | 12.3 | 0.313 | 0.0992 | 0.8 |
| 22 | 1.94 | 12.3 | 0.282 | 0.1034 | 0.6 |
| 23 | 1.99 | 12.3 | 0.245 | 0.1008 | 0.4 |
| 24 | 2.04 | 12.3 | 0.270 | 0.1093 | 0.5 |
| 25 | 2.10 | 12.3 | 0.258 | 0.1081 | 0.5 |
| 26 | 2.15 | 12.2 | 0.238 | 0.1238 | 0.4 |
| 27 | 2.20 | 12.2 | 0.242 | 0.1262 | 0.4 |
| 28 | 2.24 | 12.2 | 0.269 | 0.1313 | 0.4 |
| 29 | 2.31 | 12.2 | 0.243 | 0.1281 | 0.4 |
| 30 | 2.37 | 12.2 | 0.273 | 0.1238 | 0.5 |
| 31 | 2.43 | 12.2 | 0.276 | 0.1280 | 0.5 |
| 32 | 2.49 | 12.2 | 0.251 | 0.1323 | 0.4 |
| 33 | 2.54 | 12.2 | 0.214 | 0.1336 | 0.3 |
| 34 | 2.62 | 12.2 | 0.257 | 0.1330 | 0.4 |
| 35 | 2.68 | 12.2 | 0.319 | 0.1446 | 0.5 |
| 36 | 2.78 | 12.2 | 0.381 | 0.1529 | 0.8 |
| 37 | 2.88 | 12.2 | 0.370 | 0.1795 | 0.6 |
| 38 | 2.96 | 12.1 | 0.288 | 0.1984 | 0.4 |
| 39 | 3.03 | 12.1 | 0.265 | 0.1825 | 0.3 |
| 40 | 3.09 | 12.1 | 0.260 | 0.1849 | 0.3 |
| 41 | 3.16 | 12.1 | 0.296 | 0.1898 | 0.4 |
| 42 | 3.30 | 12.1 | 0.211 | 0.1862 | 0.2 |
| 43 | 3.39 | 12.1 | 0.263 | 0.1892 | 0.3 |
| 44 | 3.47 | 12.1 | 0.250 | 0.1848 | 0.3 |
| 45 | 3.53 | 12.0 | 0.196 | 0.1792 | 0.2 |
| 46 | 3.59 | 12.0 | 0.213 | 0.1891 | 0.2 |
| 47 | 3.65 | 12.0 | 0.224 | 0.1980 | 0.2 |
| 48 | 3.73 | 12.0 | 0.190 | 0.1928 | 0.1 |
| 49 | 3.78 | 12.0 | 0.219 | 0.1766 | 0.2 |
| 50 | 3.84 | 12.0 | 0.194 | 0.1815 | 0.2 |
| 51 | 3.90 | 12.0 | 0.214 | 0.1757 | 0.2 |
| 52 | 3.96 | 12.0 | 0.219 | 0.1721 | 0.2 |
| 53 | 4.02 | 12.0 | 0.208 | 0.2004 | 0.2 |
| 54 | 4.09 | 11.9 | 0.224 | 0.1915 | 0.2 |
| 55 | 4.16 | 11.9 | 0.230 | 0.1907 | 0.2 |
| 56 | 4.23 | 11.9 | 0.312 | 0.1930 | 0.4 |
| 57 | 4.32 | 11.9 | 0.286 | 0.1824 | 0.3 |
| 58 | 4.39 | 11.9 | 0.193 | 0.1863 | 0.1 |
| 59 | 4.45 | 11.9 | 0.180 | 0.1658 | 0.2 |
| 60 | 4.51 | 11.8 | 0.194 | 0.1538 | 0.2 |
| 61 | 4.57 | 11.8 | 0.193 | 0.1749 | 0.2 |
| 62 | 4.63 | 11.8 | 0.185 | 0.1805 | 0.1 |
| 63 | 4.68 | 11.8 | 0.198 | 0.1822 | 0.2 |
| 64 | 4.74 | 11.8 | 0.168 | 0.1898 | 0.1 |
| 65 | 4.79 | 11.8 | 0.188 | 0.1872 | 0.1 |
| 66 | 4.84 | 11.8 | 0.164 | 0.1745 | 0.1 |
| 67 | 4.92 | 11.8 | 0.185 | 0.1743 | 0.1 |
| 68 | 4.98 | 11.7 | 0.203 | 0.1636 | 0.2 |
| 69 | 5.04 | 11.7 | 0.201 | 0.1828 | 0.2 |
| 70 | 5.12 | 11.7 | 0.227 | 0.1782 | 0.2 |
| 71 | 5.18 | 11.7 | 0.251 | 0.1798 | 0.3 |
| 72 | 5.24 | 11.7 | 0.223 | 0.1743 | 0.2 |
| 73 | 5.30 | 11.7 | 0.251 | 0.1851 | 0.2 |
| 74 | 5.38 | 11.6 | 0.233 | 0.1781 | 0.3 |
| 75 | 5.47 | 11.6 | 0.184 | 0.2245 | 0.1 |
| 76 | 5.60 | 11.6 | 0.261 | 0.2183 | 0.2 |
| 77 | 5.68 | 11.6 | 0.222 | 0.2174 | 0.2 |
| 78 | 5.73 | 11.5 | 0.220 | 0.2103 | 0.2 |
| 79 | 5.81 | 11.5 | 0.195 | 0.2124 | 0.1 |
| 80 | 5.88 | 11.5 | 0.208 | 0.2293 | 0.1 |
| 81 | 5.96 | 11.5 | 0.262 | 0.2227 | 0.3 |
| 82 | 6.03 | 11.5 | 0.239 | 0.2259 | 0.2 |
| 83 | 6.17 | 11.4 | 0.261 | 0.2175 | 0.2 |
| 84 | 6.23 | 11.4 | 0.269 | 0.2111 | 0.3 |
| 85 | 6.41 | 11.3 | 0.471 | 0.2654 | 0.6 |
| 86 | 6.56 | 11.3 | 0.227 | 0.2385 | 0.2 |
| 87 | 6.66 | 11.3 | 0.265 | 0.2857 | 0.2 |
| 88 | 6.75 | 11.2 | 0.187 | 0.2522 | 0.1 |
| 89 | 6.84 | 11.2 | 0.236 | 0.2680 | 0.1 |
| 90 | 6.92 | 11.2 | 0.198 | 0.2511 | 0.1 |
| 91 | 6.99 | 11.2 | 0.274 | 0.2799 | 0.2 |
| 92 | 7.14 | 11.1 | 0.203 | 0.2589 | 0.1 |
| 93 | 7.20 | 11.1 | 0.185 | 0.2507 | 0.1 |
| 94 | 7.30 | 11.1 | 0.200 | 0.2674 | 0.1 |
| 95 | 7.39 | 11.0 | 0.291 | 0.2873 | 0.2 |
| 96 | 7.52 | 11.0 | 0.162 | 0.2405 | 0.1 |
| 97 | 7.58 | 11.0 | 0.147 | 0.2540 | 0.1 |
| 98 | 7.64 | 10.9 | 0.180 | 0.2751 | 0.1 |
| 99 | 7.73 | 10.9 | 0.217 | 0.2703 | 0.1 |
| 100 | 7.81 | 10.9 | 0.217 | 0.2441 | 0.1 |
| 101 | 7.93 | 10.8 | 0.253 | 0.2905 | 0.2 |
| 102 | 8.07 | 10.8 | 0.242 | 0.2506 | 0.2 |
| 103 | 8.16 | 10.8 | 0.179 | 0.2263 | 0.1 |
| 104 | 8.33 | 10.7 | 0.171 | 0.2359 | 0.1 |
| 105 | 8.40 | 10.7 | 0.122 | 0.2427 | 0.1 |
| 106 | 8.48 | 10.6 | 0.169 | 0.2618 | 0.1 |
| 107 | 8.55 | 10.6 | 0.214 | 0.2777 | 0.1 |
| 108 | 8.76 | 10.5 | 0.247 | 0.2851 | 0.2 |
| 109 | 8.89 | 10.5 | 0.189 | 0.2783 | 0.1 |
| 110 | 8.96 | 10.5 | 0.282 | 0.3044 | 0.2 |
| 111 | 9.07 | 10.4 | 0.409 | 0.2913 | 0.4 |
| 112 | 9.20 | 10.4 | 0.376 | 0.3359 | 0.3 |
| 113 | 9.80 | 10.1 | 0.612 | 0.6153 | 0.4 |
| 114 | 10.39 | 9.9 | 0.599 | 0.4991 | 0.5 |
| 115 | 10.58 | 9.8 | 0.267 | 0.6026 | 0.1 |
| 116 | 10.90 | 9.7 | 0.279 | 0.5923 | 0.1 |
| 117 | 10.98 | 9.6 | 0.303 | 0.5577 | 0.1 |
| 118 | 11.15 | 9.6 | 0.239 | 0.5512 | 0.1 |
| 119 | 11.25 | 9.5 | 0.179 | 0.5273 | 0.0 |
| 120 | 11.36 | 9.5 | 0.211 | 0.5044 | 0.1 |
| 121 | 11.49 | 9.4 | 0.220 | 0.5072 | 0.1 |
| 122 | 11.60 | 9.4 | 0.226 | 0.4579 | 0.1 |
| 123 | 11.67 | 9.3 | 0.291 | 0.4844 | 0.1 |
| 124 | 11.75 | 9.3 | 0.268 | 0.4771 | 0.1 |
| 125 | 11.84 | 9.3 | 0.250 | 0.4531 | 0.1 |
| 126 | 11.97 | 9.2 | 0.252 | 0.4847 | 0.1 |
| 127 | 12.09 | 9.1 | 0.271 | 0.4725 | 0.1 |
| 128 | 12.16 | 9.1 | 0.181 | 0.4381 | 0.0 |
| 129 | 12.24 | 9.1 | 0.288 | 0.4585 | 0.1 |
| 130 | 12.36 | 9.0 | 0.300 | 0.4539 | 0.1 |
| 131 | 12.55 | 8.9 | 0.378 | 0.4386 | 0.2 |
| 132 | 12.70 | 8.9 | 0.170 | 0.4433 | 0.0 |
| 133 | 12.80 | 8.8 | 0.249 | 0.3986 | 0.1 |
| 134 | 12.88 | 8.8 | 0.241 | 0.4229 | 0.1 |
| 135 | 12.97 | 8.7 | 0.214 | 0.4452 | 0.1 |
| 136 | 13.08 | 8.7 | 0.339 | 0.5005 | 0.1 |
| 137 | 13.21 | 8.6 | 0.281 | 0.4747 | 0.1 |
| 138 | 13.30 | 8.6 | 0.196 | 0.4962 | 0.0 |
| 139 | 13.36 | 8.6 | 0.221 | 0.5176 | 0.1 |
| 140 | 13.46 | 8.5 | 0.297 | 0.5033 | 0.1 |
| 141 | 13.61 | 8.5 | 0.165 | 0.4005 | 0.0 |
| 142 | 13.70 | 8.4 | 0.174 | 0.3836 | 0.0 |
| 143 | 13.76 | 8.4 | 0.152 | 0.3681 | 0.0 |
| 144 | 13.93 | 8.3 | 0.366 | 0.4009 | 0.2 |
| 145 | 14.05 | 8.3 | 0.185 | 0.4335 | 0.0 |
| 146 | 14.18 | 8.2 | 0.301 | 0.4243 | 0.1 |
| 147 | 14.24 | 8.2 | 0.242 | 0.4180 | 0.1 |
| 148 | 14.34 | 8.1 | 0.243 | 0.4191 | 0.1 |
| 149 | 14.52 | 8.0 | 0.179 | 0.4730 | 0.0 |
| 150 | 14.60 | 8.0 | 0.196 | 0.5163 | 0.0 |
| 151 | 15.12 | 7.8 | 0.326 | 0.5856 | 0.1 |
| 152 | 15.62 | 7.5 | 0.528 | 0.4779 | 0.3 |
| 153 | 16.39 | 7.2 | 0.319 | 0.3827 | 0.1 |
| 154 | 16.63 | 7.1 | 0.231 | 0.4951 | 0.1 |
| 155 | 16.82 | 7.0 | 0.315 | 0.4647 | 0.1 |
| 156 | 17.10 | 6.9 | 0.530 | 0.4289 | 0.3 |
| 157 | 17.51 | 6.7 | 0.366 | 0.3392 | 0.2 |
| 158 | 17.68 | 6.6 | 0.360 | 0.3930 | 0.1 |
| 159 | 17.87 | 6.5 | 0.286 | 0.3805 | 0.1 |
| 160 | 18.05 | 6.4 | 0.361 | 0.3478 | 0.2 |
| 161 | 18.24 | 6.4 | 0.275 | 0.3221 | 0.1 |
| 162 | 18.40 | 6.3 | 0.289 | 0.3240 | 0.1 |
| 163 | 18.53 | 6.2 | 0.311 | 0.3516 | 0.1 |
| 164 | 18.69 | 6.2 | 0.226 | 0.3406 | 0.1 |
| 165 | 18.86 | 6.1 | 0.162 | 0.2983 | 0.0 |
| 166 | 18.90 | 6.1 | 0.153 | 0.2990 | 0.0 |
| 167 | 18.98 | 6.0 | 0.323 | 0.3440 | 0.2 |
| 168 | 19.30 | 5.9 | 0.386 | 0.3442 | 0.2 |
| 169 | 19.38 | 5.9 | 0.353 | 0.3424 | 0.2 |
| 170 | 19.61 | 5.8 | 0.801 | 0.3753 | 0.9 |
| 171 | 19.85 | 5.7 | 0.932 | 0.3762 | 1.0 |
| 172 | 20.15 | 5.6 | 0.788 | 0.3977 | 0.7 |
| 173 | 20.31 | 5.5 | 0.717 | 0.4002 | 0.5 |
| 174 | 20.54 | 5.4 | 0.534 | 0.4222 | 0.3 |
| 175 | 20.79 | 5.3 | 0.552 | 0.4084 | 0.3 |
| 176 | 20.94 | 5.2 | 0.643 | 0.4023 | 0.4 |
| 177 | 21.23 | 5.1 | 0.684 | 0.3877 | 0.4 |
| 178 | 21.40 | 5.0 | 0.678 | 0.3860 | 0.4 |
| 179 | 21.56 | 5.0 | 0.689 | 0.3856 | 0.4 |
| 180 | 21.80 | 4.9 | 0.574 | 0.4273 | 0.3 |
| 181 | 21.97 | 4.8 | 0.489 | 0.4276 | 0.2 |
| 182 | 22.09 | 4.8 | 0.383 | 0.4186 | 0.1 |
| 183 | 22.22 | 4.7 | 0.353 | 0.4372 | 0.1 |
| 184 | 22.35 | 4.7 | 0.337 | 0.4328 | 0.1 |
| 185 | 22.51 | 4.6 | 0.348 | 0.4449 | 0.1 |
| 186 | 22.71 | 4.6 | 0.299 | 0.4195 | 0.1 |
| 187 | 22.86 | 4.5 | 0.400 | 0.4026 | 0.1 |
| 188 | 23.00 | 4.4 | 0.377 | 0.3909 | 0.1 |
| 189 | 23.18 | 4.4 | 0.439 | 0.3255 | 0.2 |
| 190 | 23.37 | 4.3 | 0.428 | 0.3451 | 0.2 |
| 191 | 23.80 | 4.2 | 0.970 | 0.3554 | 1.1 |
| 192 | 24.06 | 4.1 | 1.187 | 0.3800 | 1.2 |

The heat capacity comes to 1.89 MJ/(m³ K), and the last column to 0.135 W/(m K). The mean mode moves at 0.31 km/s and has a width of 0.26 THz, against a mean spacing between branches of 24.38/192 = 0.13 THz. Weighted by the particle conductivity, the median speed is 0.96 km/s, the median lifetime 2.2 ps and the median mean free path 2.0 nm.

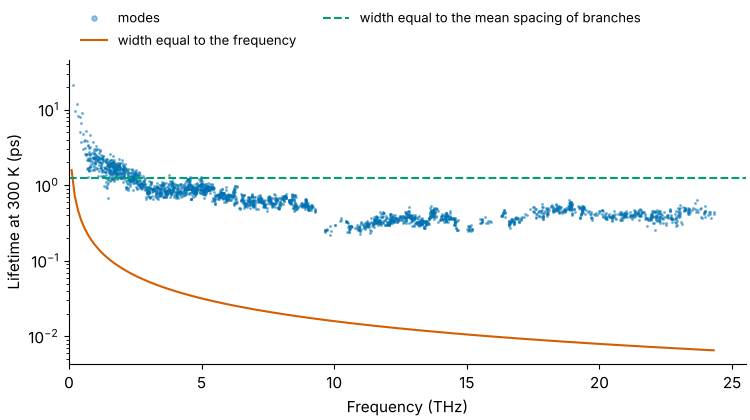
The lifetimes at 300 K of 2,500 modes of S153, picked at random from the mesh's distinct wave vectors. Modes below the dashed line overlap their neighbours, as do some above it where branches crowd. Below the solid line a mode would hardly oscillate, and none of those drawn lies there.

#### The conductivity

Conductivities are in W/(m K). x, y and z are the Cartesian axes in which the conventional cell's unit vectors are a = (1.000, 0.000, 0.000), b = (0.032, 0.999, 0.000), c = (0.034, 0.064, 0.997).

| T (K) | xx | yy | zz | yz | xz | xy | Mean as particles | Mean between branches | Mean in total | Width ÷ frequency, capped at 100%, mean by heat capacity |
| --- | --- | --- | --- | --- | --- | --- | --- | --- | --- | --- |
| 50 | 1.068 | 0.554 | 0.715 | −0.023 | 0.034 | 0.010 | 0.726 | 0.053 | 0.779 | 0.8% |
| 100 | 0.637 | 0.391 | 0.454 | −0.024 | 0.024 | 0.022 | 0.360 | 0.134 | 0.494 | 1.6% |
| 150 | 0.546 | 0.374 | 0.413 | −0.027 | 0.021 | 0.027 | 0.245 | 0.199 | 0.444 | 2.3% |
| 200 | 0.528 | 0.389 | 0.415 | −0.030 | 0.019 | 0.032 | 0.189 | 0.254 | 0.444 | 3.0% |
| 300 | 0.539 | 0.435 | 0.444 | −0.035 | 0.017 | 0.039 | 0.135 | 0.338 | 0.473 | 4.3% |
| 400 | 0.558 | 0.472 | 0.472 | −0.038 | 0.016 | 0.043 | 0.105 | 0.396 | 0.501 | 5.6% |
| 500 | 0.574 | 0.500 | 0.495 | −0.040 | 0.016 | 0.044 | 0.087 | 0.437 | 0.523 | 6.9% |
| 600 | 0.587 | 0.523 | 0.515 | −0.042 | 0.016 | 0.045 | 0.074 | 0.468 | 0.541 | 8.2% |
| 750 | 0.603 | 0.550 | 0.539 | −0.043 | 0.017 | 0.045 | 0.060 | 0.504 | 0.564 | 10.2% |
| 900 | 0.618 | 0.573 | 0.560 | −0.043 | 0.018 | 0.044 | 0.050 | 0.533 | 0.584 | 12.2% |

At 300 K the principal values are 0.393, 0.473 and 0.552, and the terms between branches give 72% of the mean. From 300 to 600 K the mean goes as T to the power 0.20, where particles with a classical heat capacity would give −1. The value at 50 K hangs on few modes, and is the least sure.

With the heat capacity C, the mean conductivity gives the diffusivity κ/C, which sets how fast a change of temperature spreads, and the effusivity √(κC), which sets how much heat a surface takes up.

| T (K) | κ (W/(m K)) | C (MJ/(m³ K)) | Diffusivity (mm²/s) | Effusivity (W √s/(m² K)) |
| --- | --- | --- | --- | --- |
| 100 | 0.494 | 0.995 | 0.496 | 700 |
| 300 | 0.473 | 1.89 | 0.250 | 950 |
| 600 | 0.541 | 2.22 | 0.244 | 1100 |

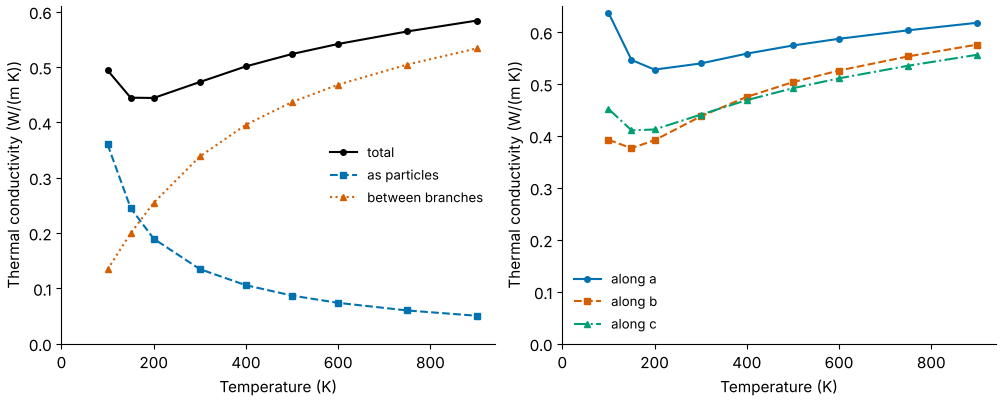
The lattice's thermal conductivity of S153, from the first run (on a mesh, with Lorentzian lines), as the mean over directions with its two parts (left), and in total along the conventional cell's axes (right).

#### Which phonons carry it

| Frequency (THz) | Particle conductivity at 300 K (mW/(m K)) |
| --- | --- |
| 0.00 to 1.22 | 81.6 |
| 1.22 to 2.43 | 19.5 |
| 2.43 to 3.65 | 5.8 |
| 3.65 to 4.86 | 3.6 |
| 4.86 to 6.08 | 3.2 |
| 6.08 to 7.29 | 2.3 |
| 7.29 to 8.51 | 1.4 |
| 8.51 to 9.72 | 1.3 |
| 9.72 to 10.94 | 1.2 |
| 10.94 to 12.16 | 0.9 |
| 12.16 to 13.37 | 1.0 |
| 13.37 to 14.59 | 0.8 |
| 14.59 to 15.80 | 0.4 |
| 15.80 to 17.02 | 0.4 |
| 17.02 to 18.23 | 0.9 |
| 18.23 to 19.45 | 1.1 |
| 19.45 to 20.66 | 3.3 |
| 20.66 to 21.88 | 2.1 |
| 21.88 to 23.10 | 1.0 |
| 23.10 to 24.31 | 2.7 |

| Mean free path up to (nm) | Share of the particle conductivity |
| --- | --- |
| 0.060 | 0.2% |
| 0.12 | 1.9% |
| 0.24 | 9.2% |
| 0.48 | 21.9% |
| 0.96 | 34.6% |
| 1.9 | 49.0% |
| 3.9 | 64.8% |
| 7.7 | 81.2% |
| 15 | 92.2% |
| 31 | 96.0% |

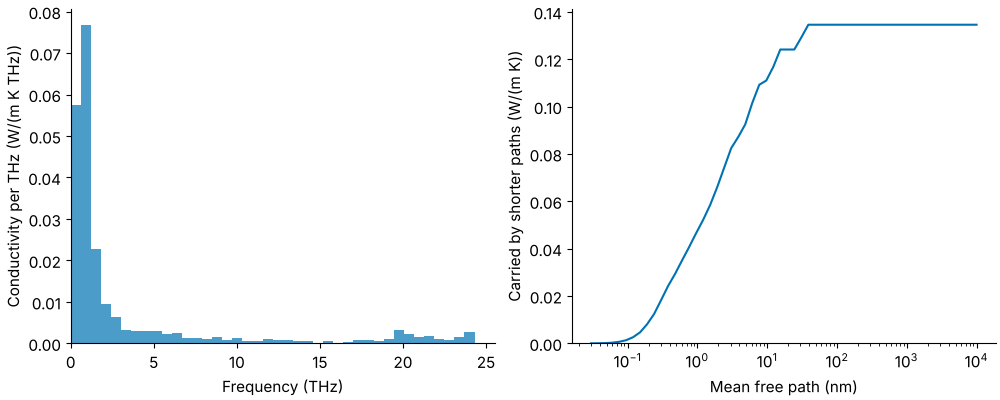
Which phonons of S153 carry the particle part of the conductivity at 300 K, by frequency (left) and accumulated over mean free path (right). Half of it comes from under 0.9 THz, and half from paths shorter than 2.0 nm.

Walls a distance L apart add a rate of about v/L to each mode. This is the mean conductivity with them, taking the terms between branches as unchanged, beside that of an isotopically pure crystal.

| T (K) | Large crystal | L = 10 nm | L = 30 nm | L = 100 nm | L = 1,000 nm | No isotopes |
| --- | --- | --- | --- | --- | --- | --- |
| 100 | 0.494 | 0.322 | 0.390 | 0.445 | 0.487 | 0.495 |
| 300 | 0.473 | 0.440 | 0.457 | 0.466 | 0.472 | 0.473 |
| 600 | 0.541 | 0.531 | 0.537 | 0.540 | 0.541 | 0.542 |

#### Convergence

At 300 K, as means over directions in W/(m K):

| Run | Wave vectors | Range of the constants (Å) | As particles | Between branches | Total |
| --- | --- | --- | --- | --- | --- |
| Main | 90 | 5.59 | 0.135 | 0.338 | 0.473 |
| Coarser mesh | 32 | 5.59 | 0.085 | 0.342 | 0.427 |
| Coarser mesh and shorter range | 32 | 4.59 | 0.080 | 0.342 | 0.422 |

The runs' differences give an error bar on the mean at 300 K. Where the finer mesh gives more, what a mesh misses is taken to go as its spacing.

| Source | Arithmetic | Change (W/(m K)) |
| --- | --- | --- |
| Mesh, carried on to an endless one | (0.473 − 0.427)/(∛(90/32) − 1) | 0.112 |
| Range of the constants | 0.422 − 0.427 | −0.005 |

The root of the sum of their squares is 0.112 W/(m K).

A finite mesh misses the longest sound waves, and relaxation times treat collisions that keep the crystal momentum as if they resisted the flow. Both tend to make the value too low, and leaving out four-phonon scattering and defects makes it too high.

### The polymorph's values

At 300 K the mean is 0.47 ± 0.11 W/(m K). That bar is the mean's alone, and covers the mesh and the range of the third-order constants, but those constants weren't tested against DFT for S153. It doesn't cover the harmonic supercell's size, four-phonon scattering, the shift of frequencies with temperature or defects, which may matter more.

At 300 K S153 conducts 0.539, 0.437 and 0.441 W/(m K) along its conventional axes a, b and c. Half of its particle part comes from mean free paths under 2.0 nm, and grains of 30 nm would bring the mean down to 0.457 W/(m K).

In S153 41% of the rms force at 600 K isn't harmonic, so its values at that temperature and above are rough. No separate long-range electric term is added to the phonons, so the splitting of longitudinal from transverse optical modes is missing at Γ and rough near it. The values are for a perfect crystal, and assume that the phase survives at each temperature.

The terms between branches here have Lorentzian lines, which overstate the pairs of modes that lie far apart in frequency. A rough test took the modes as damped oscillators instead, with 16 wave vectors, a small supercell and the widths found before. At 300 K it lowers the mean conductivity of S153 by 10%, or 12% in the worst direction. So the values with Lorentzians are probably too high by about that much, which their bars don't cover.

## Powder patterns and thermal motion of polymorph S153

DFT here is VASP in r²SCAN+rVV10.

The phonons here are calculated in the learned interatomic potential that was used for the structure search.

A powder pattern is how a laboratory would recognise the phase. The lines' places follow from the cell by Bragg's law, λ = 2d sin θ, and their strengths from the structure factor F = Σ f·exp(−2π² g·U·g)·exp(2πi g·r), summed over the atoms. Here g is the reciprocal vector of length 1/d, r an atom's place, U its tensor of mean square displacements, and f its scattering strength. For X-rays f starts at the atomic number and falls with sin θ/λ, and for neutrons it's a fixed length, which doesn't grow with the atomic number. Both come from standard tables for neutral, natural atoms. The wavelength is set to λ = 1.5406 Å (copper Kα₁) throughout.

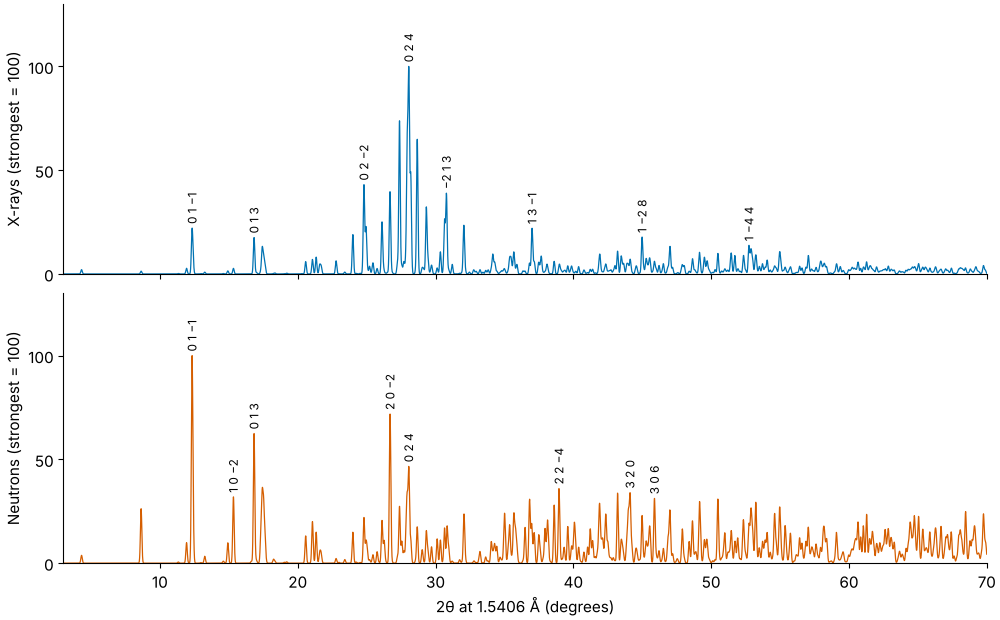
The calculated powder pattern of S153, for X-rays (top) and neutrons (bottom). Lines are given a full width of 0.12°, and some strong peaks are labelled, in the conventional cell of S153, by the reflection that adds the most at their top.

### Polymorph S153

DFT's static cell, in P1, has a = 7.062, b = 7.777 and c = 20.424 Å, with α = 86.4°, β = 88.1° and γ = 88.3°. The thermal strain comes from the learned potential's phonons in twelve strained cells. To first order it is the elastic compliance times Σ E·γ/V, where E is a mode's energy with its zero-point part, γ its Grüneisen tensor and V the volume. At 300 K that gives 1.04%, 0.44% and 0.33% along a, b and c. The cell then has a = 7.136, b = 7.812 and c = 20.492 Å, with α = 87.2°, β = 88.3° and γ = 88.6°, which is 1.9% larger in volume. The fractional coordinates are left as DFT's.

#### Thermal motion

An atom of mass m has U = Σ E·e·e*/(m·ω²), averaged over the mesh's wave vectors and summed over the branches, where E is a mode's energy with its zero-point part and e the atom's part of its eigenvector. These come from the learned potential's harmonic phonons, on a mesh of 10×8×4. A finite mesh misses a little of the longest waves' motion. At 300 K the distinct sites have the following, in Å², with B = 8π²U for the mean.

| Element and Wyckoff letter | x | y | z | Least U | Middle | Greatest | Mean U | B |
| --- | --- | --- | --- | --- | --- | --- | --- | --- |
| O a | 0.2131 | 0.8143 | 0.9528 | 0.0149 | 0.0183 | 0.0542 | 0.0291 | 2.30 |
| O a | 0.0643 | 0.1634 | 0.9609 | 0.0152 | 0.0162 | 0.0329 | 0.0214 | 1.69 |
| O a | 0.6078 | 0.0358 | 0.9605 | 0.0142 | 0.0199 | 0.0268 | 0.0203 | 1.61 |
| O a | 0.6400 | 0.2311 | 0.5356 | 0.0144 | 0.0200 | 0.0477 | 0.0274 | 2.16 |
| O a | 0.3612 | 0.4970 | 0.5662 | 0.0162 | 0.0219 | 0.0276 | 0.0219 | 1.73 |
| O a | 0.9163 | 0.4624 | 0.5752 | 0.0134 | 0.0217 | 0.0346 | 0.0232 | 1.83 |
| O a | 0.9470 | 0.6140 | 0.6937 | 0.0126 | 0.0192 | 0.0240 | 0.0186 | 1.47 |
| O a | 0.7171 | 0.3667 | 0.9087 | 0.0105 | 0.0193 | 0.0347 | 0.0215 | 1.70 |
| O a | 0.6303 | 0.9355 | 0.6503 | 0.0123 | 0.0196 | 0.0466 | 0.0261 | 2.06 |
| O a | 0.3906 | 0.3362 | 0.9981 | 0.0152 | 0.0181 | 0.0626 | 0.0320 | 2.52 |
| O a | 0.0080 | 0.2995 | 0.8171 | 0.0103 | 0.0152 | 0.0238 | 0.0164 | 1.30 |
| O a | 0.7506 | 0.2775 | 0.6868 | 0.0116 | 0.0144 | 0.0397 | 0.0219 | 1.73 |
| O a | 0.9321 | 0.0067 | 0.7356 | 0.0107 | 0.0158 | 0.0215 | 0.0160 | 1.26 |
| O a | 0.4991 | 0.4805 | 0.7672 | 0.0110 | 0.0145 | 0.0400 | 0.0218 | 1.72 |
| O a | 0.1592 | 0.6227 | 0.8019 | 0.0120 | 0.0135 | 0.0145 | 0.0133 | 1.05 |
| O a | 0.3154 | 0.7255 | 0.6760 | 0.0118 | 0.0167 | 0.0313 | 0.0200 | 1.58 |
| O a | 0.7927 | 0.6321 | 0.8325 | 0.0109 | 0.0152 | 0.0228 | 0.0163 | 1.29 |
| O a | 0.9458 | 0.9612 | 0.8643 | 0.0131 | 0.0199 | 0.0399 | 0.0243 | 1.92 |
| O a | 0.5257 | 0.8473 | 0.7874 | 0.0147 | 0.0164 | 0.0547 | 0.0286 | 2.26 |
| O a | 0.3456 | 0.3306 | 0.4384 | 0.0164 | 0.0190 | 0.0360 | 0.0238 | 1.88 |
| O a | 0.1023 | 0.6210 | 0.4646 | 0.0122 | 0.0167 | 0.0386 | 0.0225 | 1.77 |
| O a | 0.6834 | 0.5525 | 0.4586 | 0.0143 | 0.0193 | 0.0292 | 0.0209 | 1.65 |
| O a | 0.5361 | 0.7237 | 0.0443 | 0.0148 | 0.0181 | 0.0352 | 0.0227 | 1.79 |
| O a | 0.2928 | 0.0114 | 0.0675 | 0.0161 | 0.0173 | 0.0227 | 0.0187 | 1.48 |
| O a | 0.8712 | 0.8993 | 0.0629 | 0.0137 | 0.0177 | 0.0233 | 0.0183 | 1.44 |
| O a | 0.9334 | 0.0846 | 0.1758 | 0.0121 | 0.0142 | 0.0266 | 0.0177 | 1.39 |
| O a | 0.7240 | 0.8818 | 0.4000 | 0.0111 | 0.0187 | 0.0355 | 0.0217 | 1.72 |
| O a | 0.6512 | 0.3854 | 0.1748 | 0.0103 | 0.0161 | 0.0425 | 0.0230 | 1.81 |
| O a | 0.4123 | 0.8229 | 0.4926 | 0.0145 | 0.0216 | 0.0517 | 0.0293 | 2.31 |
| O a | 0.0095 | 0.8041 | 0.3097 | 0.0110 | 0.0163 | 0.0286 | 0.0186 | 1.47 |
| O a | 0.7295 | 0.7523 | 0.1863 | 0.0107 | 0.0143 | 0.0297 | 0.0182 | 1.44 |
| O a | 0.9670 | 0.4940 | 0.2286 | 0.0113 | 0.0140 | 0.0181 | 0.0144 | 1.14 |
| O a | 0.5020 | 0.0092 | 0.2516 | 0.0118 | 0.0143 | 0.0331 | 0.0198 | 1.56 |
| O a | 0.1333 | 0.1169 | 0.2869 | 0.0113 | 0.0117 | 0.0224 | 0.0152 | 1.20 |
| O a | 0.2864 | 0.2377 | 0.1688 | 0.0111 | 0.0153 | 0.0231 | 0.0165 | 1.30 |
| O a | 0.7762 | 0.1632 | 0.3255 | 0.0108 | 0.0137 | 0.0200 | 0.0148 | 1.17 |
| O a | 0.0371 | 0.4560 | 0.3576 | 0.0147 | 0.0160 | 0.0267 | 0.0191 | 1.51 |
| O a | 0.4425 | 0.3558 | 0.2979 | 0.0130 | 0.0151 | 0.0238 | 0.0173 | 1.37 |
| Zn a | 0.9334 | 0.7690 | 0.7669 | 0.0094 | 0.0172 | 0.0265 | 0.0177 | 1.40 |
| Zn a | 0.9040 | 0.2478 | 0.2438 | 0.0099 | 0.0146 | 0.0364 | 0.0203 | 1.60 |
| Sb a | 0.3635 | 0.2649 | 0.5326 | 0.0131 | 0.0184 | 0.0248 | 0.0188 | 1.48 |
| Sb a | 0.4002 | 0.9408 | 0.7083 | 0.0123 | 0.0153 | 0.0202 | 0.0159 | 1.26 |
| Sb a | 0.9815 | 0.4842 | 0.8809 | 0.0094 | 0.0132 | 0.0139 | 0.0122 | 0.96 |
| Sb a | 0.8546 | 0.0768 | 0.6430 | 0.0097 | 0.0114 | 0.0217 | 0.0143 | 1.13 |
| Sb a | 0.7343 | 0.5227 | 0.6504 | 0.0098 | 0.0122 | 0.0162 | 0.0128 | 1.01 |
| Sb a | 0.6584 | 0.2610 | 0.9957 | 0.0126 | 0.0162 | 0.0179 | 0.0156 | 1.23 |
| Sb a | 0.7942 | 0.1397 | 0.8106 | 0.0099 | 0.0167 | 0.0179 | 0.0148 | 1.17 |
| Sb a | 0.2380 | 0.4988 | 0.7211 | 0.0101 | 0.0130 | 0.0180 | 0.0137 | 1.08 |
| Sb a | 0.2045 | 0.7069 | 0.5461 | 0.0113 | 0.0141 | 0.0251 | 0.0168 | 1.33 |
| Sb a | 0.1970 | 0.0274 | 0.8942 | 0.0135 | 0.0184 | 0.0236 | 0.0185 | 1.46 |
| Sb a | 0.5077 | 0.6226 | 0.8425 | 0.0098 | 0.0148 | 0.0175 | 0.0141 | 1.11 |
| Sb a | 0.7441 | 0.8195 | 0.9856 | 0.0121 | 0.0149 | 0.0224 | 0.0164 | 1.30 |
| Sb a | 0.2592 | 0.7710 | 0.0463 | 0.0114 | 0.0157 | 0.0261 | 0.0177 | 1.40 |
| Sb a | 0.3874 | 0.4398 | 0.2078 | 0.0102 | 0.0117 | 0.0162 | 0.0127 | 1.00 |
| Sb a | 0.9777 | 0.0031 | 0.3679 | 0.0103 | 0.0118 | 0.0149 | 0.0123 | 0.98 |
| Sb a | 0.8403 | 0.5556 | 0.1429 | 0.0085 | 0.0114 | 0.0167 | 0.0122 | 0.96 |
| Sb a | 0.7093 | 0.9878 | 0.1411 | 0.0094 | 0.0108 | 0.0170 | 0.0124 | 0.98 |
| Sb a | 0.6878 | 0.7880 | 0.4905 | 0.0139 | 0.0147 | 0.0204 | 0.0163 | 1.29 |
| Sb a | 0.8441 | 0.6048 | 0.3129 | 0.0110 | 0.0140 | 0.0187 | 0.0146 | 1.15 |
| Sb a | 0.2379 | 0.9980 | 0.2093 | 0.0095 | 0.0126 | 0.0165 | 0.0129 | 1.02 |
| Sb a | 0.1675 | 0.2349 | 0.0447 | 0.0113 | 0.0161 | 0.0189 | 0.0154 | 1.22 |
| Sb a | 0.2741 | 0.5494 | 0.3891 | 0.0123 | 0.0146 | 0.0173 | 0.0147 | 1.16 |
| Sb a | 0.4943 | 0.1128 | 0.3374 | 0.0103 | 0.0129 | 0.0152 | 0.0128 | 1.01 |
| Sb a | 0.8560 | 0.3673 | 0.4910 | 0.0126 | 0.0137 | 0.0259 | 0.0174 | 1.37 |

| T (K) | Mean U of O | Mean U of Zn | Mean U of Sb |
| --- | --- | --- | --- |
| 0 | 0.0043 | 0.0024 | 0.0016 |
| 100 | 0.0084 | 0.0068 | 0.0052 |
| 200 | 0.0145 | 0.0128 | 0.0100 |
| 300 | 0.0209 | 0.0190 | 0.0148 |
| 400 | 0.0274 | 0.0252 | 0.0197 |
| 600 | 0.0406 | 0.0377 | 0.0294 |
| 900 | 0.0605 | 0.0565 | 0.0441 |

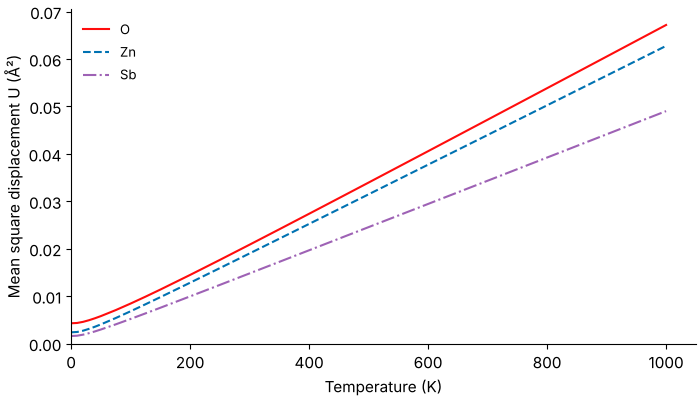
The harmonic mean square displacement along one direction in S153, averaged over directions and over each element's atoms. What remains at 0 K is zero-point motion.

#### The strongest X-ray line, worked through

For 0 2 4, d = 3.1770 Å, so 2θ = 28.06° and sin θ/λ = 0.1574 per Å. Each element's sum is over its atoms in the calculated cell of 64, and holds their phases and thermal factors.

| Element | f (electrons) | Sum, real part | Imaginary part |
| --- | --- | --- | --- |
| O | 6.35 | 0.592 | 4.262 |
| Zn | 25.84 | −1.709 | −0.414 |
| Sb | 43.58 | −13.046 | −13.335 |

Adding f times each sum gives |F| = 830.6 electrons. The line's strength is |F|² times the number of equivalent reflections, 2, times the Lorentz and polarisation factor (1 + cos²2θ)/(sin²θ·cos θ) = 31.2. Neutrons have the same form without the factor 1 + cos²2θ.

#### Lines

From 2θ = 3.1° to 70°, 617 distinct reflections reach 1% of the strongest for X-rays or for neutrons. These are the 150 strongest. Reflections that overlap are listed apart.

| h k l | d (Å) | 2θ (°) | Equivalents | X-ray F (electrons) | X-ray strength (strongest = 100) | Neutron F (fm) | Neutron strength (strongest = 100) |
| --- | --- | --- | --- | --- | --- | --- | --- |
| 0 0 2 | 10.2292 | 8.64 | 2 | 30.5 | 1.5 | 23.9 | 28.5 |
| 0 1 1 | 7.4097 | 11.93 | 2 | 60.2 | 3.1 | 20.2 | 10.7 |
| 0 1 −1 | 7.1724 | 12.33 | 2 | 166.2 | 21.9 | 63.7 | 100.0 |
| 1 0 0 | 7.1309 | 12.40 | 2 | 94.9 | 7.1 | 30.0 | 21.9 |
| 1 0 2 | 5.9297 | 14.93 | 2 | 55.5 | 1.7 | 25.1 | 10.7 |
| 1 0 −2 | 5.7730 | 15.34 | 2 | 77.2 | 3.0 | 46.6 | 34.7 |
| 0 1 3 | 5.2630 | 16.83 | 2 | 216.6 | 19.7 | 71.4 | 67.9 |
| 0 0 4 | 5.1146 | 17.32 | 2 | 60.2 | 1.4 | 33.0 | 13.7 |
| 1 1 −1 | 5.0856 | 17.42 | 2 | 184.4 | 13.3 | 51.2 | 32.7 |
| −1 1 1 | 5.0572 | 17.52 | 2 | 143.0 | 7.9 | 47.8 | 28.1 |
| 1 −1 1 | 5.0288 | 17.62 | 2 | 113.7 | 4.9 | 32.8 | 13.1 |
| 1 1 3 | 4.3127 | 20.58 | 2 | 155.2 | 6.7 | 39.8 | 14.3 |
| 1 0 4 | 4.2134 | 21.07 | 2 | 172.5 | 7.9 | 50.3 | 21.8 |
| −1 1 3 | 4.1605 | 21.34 | 2 | 188.1 | 9.1 | 44.0 | 16.2 |
| 0 2 0 | 3.9000 | 22.78 | 2 | 177.9 | 7.1 | 18.2 | 2.4 |
| 0 2 2 | 3.7049 | 24.00 | 2 | 325.1 | 21.3 | 48.9 | 16.0 |
| 0 2 −2 | 3.5862 | 24.81 | 2 | 492.9 | 45.7 | 60.3 | 22.8 |
| 2 0 0 | 3.5655 | 24.95 | 2 | 362.3 | 24.4 | 41.0 | 10.4 |
| 0 0 6 | 3.4097 | 26.11 | 2 | 405.6 | 27.8 | 62.2 | 22.0 |
| 1 −2 0 | 3.3889 | 26.28 | 2 | 59.7 | 0.6 | 43.6 | 10.7 |
| 2 0 −2 | 3.3373 | 26.69 | 2 | 493.9 | 39.3 | 98.9 | 53.3 |
| 1 1 5 | 3.3336 | 26.72 | 2 | 78.4 | 1.0 | 60.0 | 19.6 |
| 1 2 2 | 3.3319 | 26.73 | 2 | 193.1 | 6.0 | 41.4 | 9.3 |
| 2 1 1 | 3.2542 | 27.39 | 2 | 735.6 | 82.6 | 75.5 | 29.5 |
| −1 1 5 | 3.2350 | 27.55 | 2 | 168.7 | 4.3 | 46.8 | 11.2 |
| 1 −1 5 | 3.1981 | 27.87 | 2 | 251.1 | 9.3 | 57.2 | 16.4 |
| 1 −2 2 | 3.1895 | 27.95 | 2 | 673.5 | 66.3 | 74.8 | 27.9 |
| 0 2 4 | 3.1770 | 28.06 | 2 | 830.6 | 100.0 | 94.5 | 44.2 |
| 1 1 −5 | 3.1619 | 28.20 | 2 | 581.3 | 48.5 | 47.1 | 10.9 |
| 1 0 6 | 3.1109 | 28.67 | 2 | 725.8 | 73.0 | 63.1 | 18.9 |
| 1 0 −6 | 3.0425 | 29.33 | 2 | 520.9 | 35.8 | 60.3 | 16.6 |
| 0 2 −4 | 3.0306 | 29.45 | 2 | 244.3 | 7.8 | 38.9 | 6.8 |
| 2 1 3 | 3.0048 | 29.71 | 2 | 178.6 | 4.1 | 43.3 | 8.3 |
| 2 0 4 | 2.9649 | 30.12 | 2 | 161.7 | 3.3 | 54.2 | 12.7 |
| 1 2 4 | 2.9423 | 30.35 | 2 | 292.9 | 10.5 | 51.7 | 11.4 |
| 2 −1 3 | 2.9142 | 30.65 | 2 | 485.9 | 28.3 | 66.0 | 18.3 |
| −2 1 3 | 2.9016 | 30.79 | 2 | 590.0 | 41.4 | 11.5 | 0.6 |
| 2 1 −3 | 2.8973 | 30.84 | 2 | 132.6 | 2.1 | 66.5 | 18.3 |
| 2 0 −4 | 2.8865 | 30.96 | 2 | 132.6 | 2.1 | 42.9 | 7.6 |
| 1 2 −4 | 2.7902 | 32.05 | 2 | 482.2 | 25.4 | 59.3 | 13.6 |
| 1 −2 4 | 2.7882 | 32.08 | 2 | 85.4 | 0.8 | 56.8 | 12.4 |
| 0 2 6 | 2.6315 | 34.04 | 2 | 160.1 | 2.5 | 56.2 | 10.9 |
| 1 1 7 | 2.6233 | 34.15 | 2 | 322.0 | 9.8 | 33.1 | 3.8 |
| 2 −2 0 | 2.6017 | 34.44 | 2 | 118.7 | 1.3 | 50.6 | 8.6 |
| −1 1 7 | 2.5611 | 35.01 | 2 | 92.8 | 0.8 | 71.9 | 16.9 |
| 1 −1 7 | 2.5355 | 35.37 | 2 | 248.4 | 5.4 | 64.3 | 13.3 |
| 2 −2 2 | 2.5144 | 35.68 | 2 | 365.5 | 11.5 | 87.6 | 24.3 |
| 0 2 −6 | 2.5070 | 35.79 | 2 | 137.2 | 1.6 | 66.7 | 14.0 |
| 1 3 1 | 2.4598 | 36.50 | 2 | 63.7 | 0.3 | 73.1 | 16.2 |
| −1 2 6 | 2.4391 | 36.82 | 2 | 240.5 | 4.7 | 102.5 | 31.3 |
| 2 0 −6 | 2.4299 | 36.96 | 2 | 91.4 | 0.7 | 52.9 | 8.3 |
| 1 0 8 | 2.4293 | 36.97 | 2 | 141.4 | 1.6 | 50.6 | 7.6 |
| 1 3 −1 | 2.4273 | 37.00 | 2 | 528.5 | 22.3 | 39.1 | 4.5 |
| 1 −3 1 | 2.3978 | 37.48 | 2 | 265.0 | 5.4 | 62.2 | 11.2 |
| 1 0 −8 | 2.3856 | 37.68 | 2 | 340.5 | 8.9 | 6.2 | 0.1 |
| 1 −2 6 | 2.3696 | 37.94 | 2 | 122.8 | 1.1 | 70.2 | 13.9 |
| 1 2 −6 | 2.3605 | 38.09 | 2 | 214.6 | 3.4 | 59.8 | 10.0 |
| 1 3 3 | 2.3575 | 38.14 | 2 | 116.9 | 1.0 | 70.3 | 13.8 |
| −2 2 4 | 2.3301 | 38.61 | 2 | 293.8 | 6.3 | 80.9 | 17.9 |
| 3 0 2 | 2.3300 | 38.61 | 2 | 67.3 | 0.3 | 66.5 | 12.1 |
| 2 2 −4 | 2.3103 | 38.95 | 2 | 163.2 | 1.9 | 107.5 | 31.2 |
| 1 3 −3 | 2.2745 | 39.59 | 2 | 245.3 | 4.1 | 81.1 | 17.2 |
| 3 −1 1 | 2.2488 | 40.06 | 2 | 39.1 | 0.1 | 82.1 | 17.3 |
| 2 1 7 | 2.2319 | 40.38 | 2 | 243.2 | 3.9 | 54.5 | 7.5 |
| 3 1 3 | 2.1975 | 41.04 | 2 | 92.5 | 0.5 | 56.8 | 7.9 |
| 0 2 8 | 2.1881 | 41.22 | 2 | 197.1 | 2.4 | 84.8 | 17.5 |
| 3 0 4 | 2.1795 | 41.40 | 2 | 193.5 | 2.3 | 63.3 | 9.7 |
| 2 2 6 | 2.1564 | 41.86 | 2 | 181.0 | 2.0 | 64.3 | 9.8 |
| 0 1 −9 | 2.1543 | 41.90 | 2 | 73.8 | 0.3 | 61.1 | 8.8 |
| 3 −1 3 | 2.1530 | 41.93 | 2 | 382.6 | 8.8 | 79.1 | 14.8 |
| 0 3 −5 | 2.1474 | 42.04 | 2 | 57.0 | 0.2 | 57.6 | 7.8 |
| 3 1 −3 | 2.1428 | 42.14 | 2 | 125.2 | 0.9 | 69.0 | 11.1 |
| 1 1 9 | 2.1331 | 42.34 | 2 | 131.9 | 1.0 | 59.6 | 8.2 |
| 3 0 −4 | 2.1324 | 42.35 | 2 | 190.5 | 2.1 | 66.0 | 10.1 |
| 2 1 −7 | 2.1307 | 42.39 | 2 | 188.7 | 2.1 | 57.4 | 7.6 |
| 2 3 1 | 2.1253 | 42.50 | 2 | 119.7 | 0.8 | 64.9 | 9.7 |
| −1 1 9 | 2.0921 | 43.21 | 2 | 431.3 | 10.5 | 123.8 | 34.3 |
| −2 2 6 | 2.0802 | 43.47 | 2 | 381.5 | 8.1 | 60.3 | 8.1 |
| 1 3 −5 | 2.0585 | 43.95 | 2 | 134.0 | 1.0 | 63.0 | 8.6 |
| 2 −2 6 | 2.0567 | 43.99 | 2 | 111.5 | 0.7 | 64.3 | 9.0 |
| 1 −3 5 | 2.0539 | 44.05 | 2 | 59.3 | 0.2 | 73.3 | 11.6 |
| 3 2 0 | 2.0509 | 44.12 | 2 | 292.8 | 4.6 | 86.5 | 16.2 |
| 2 0 −8 | 2.0505 | 44.13 | 2 | 196.3 | 2.1 | 63.8 | 8.8 |
| 1 −2 8 | 2.0135 | 44.99 | 2 | 616.3 | 19.6 | 108.5 | 24.6 |
| 3 −1 5 | 1.9887 | 45.58 | 2 | 305.9 | 4.7 | 74.7 | 11.4 |
| 3 0 6 | 1.9766 | 45.87 | 2 | 308.5 | 4.7 | 102.0 | 21.0 |
| 2 −3 3 | 1.9755 | 45.90 | 2 | 210.8 | 2.2 | 82.8 | 13.8 |
| 0 4 0 | 1.9500 | 46.54 | 2 | 311.4 | 4.6 | 59.9 | 7.1 |
| 0 4 2 | 1.9329 | 46.97 | 2 | 306.3 | 4.4 | 81.8 | 13.0 |
| 2 3 5 | 1.9308 | 47.03 | 2 | 493.7 | 11.4 | 94.4 | 17.2 |
| 0 3 −7 | 1.8971 | 47.91 | 2 | 274.9 | 3.4 | 80.3 | 12.1 |
| 1 4 2 | 1.8791 | 48.40 | 2 | 180.3 | 1.4 | 77.9 | 11.2 |
| 3 −2 4 | 1.8694 | 48.67 | 2 | 265.4 | 3.0 | 65.2 | 7.8 |
| −1 4 2 | 1.8524 | 49.14 | 2 | 445.5 | 8.4 | 110.1 | 21.8 |
| 0 2 10 | 1.8493 | 49.23 | 2 | 159.1 | 1.1 | 64.0 | 7.3 |
| 3 1 7 | 1.8396 | 49.51 | 2 | 456.6 | 8.7 | 80.7 | 11.5 |
| 1 2 10 | 1.8062 | 50.49 | 2 | 518.5 | 10.7 | 130.5 | 29.2 |
| 0 1 −11 | 1.7895 | 50.99 | 2 | 248.0 | 2.4 | 93.5 | 14.8 |
| −1 2 10 | 1.7743 | 51.46 | 2 | 489.8 | 9.1 | 90.4 | 13.6 |
| 3 3 −1 | 1.7599 | 51.91 | 2 | 211.4 | 1.7 | 81.0 | 10.8 |
| 4 0 −2 | 1.7478 | 52.30 | 2 | 161.7 | 1.0 | 79.6 | 10.3 |
| 4 1 1 | 1.7461 | 52.35 | 2 | 415.5 | 6.3 | 77.4 | 9.7 |
| 4 1 −1 | 1.7347 | 52.73 | 2 | 421.3 | 6.4 | 72.9 | 8.5 |
| 1 −4 4 | 1.7344 | 52.74 | 2 | 416.1 | 6.2 | 66.4 | 7.0 |
| 0 4 6 | 1.7295 | 52.90 | 2 | 383.7 | 5.3 | 98.6 | 15.5 |
| 3 2 −6 | 1.7196 | 53.22 | 2 | 340.2 | 4.1 | 97.6 | 15.0 |
| 1 3 9 | 1.7186 | 53.26 | 2 | 199.2 | 1.4 | 71.9 | 8.1 |
| 1 2 −10 | 1.7179 | 53.28 | 2 | 346.4 | 4.2 | 66.5 | 6.9 |
| 0 0 12 | 1.7049 | 53.72 | 2 | 367.6 | 4.7 | 68.5 | 7.3 |
| 4 0 4 | 1.6985 | 53.94 | 2 | 247.1 | 2.1 | 67.8 | 7.1 |
| 3 3 −3 | 1.6952 | 54.05 | 2 | 359.1 | 4.4 | 87.9 | 11.9 |
| −2 4 2 | 1.6795 | 54.60 | 2 | 333.6 | 3.7 | 126.9 | 24.3 |
| 2 −3 7 | 1.6759 | 54.73 | 2 | 225.4 | 1.7 | 69.3 | 7.2 |
| −4 1 3 | 1.6695 | 54.95 | 2 | 307.9 | 3.1 | 82.0 | 10.0 |
| 1 0 12 | 1.6689 | 54.97 | 2 | 449.5 | 6.6 | 93.2 | 13.0 |
| 0 4 −6 | 1.6582 | 55.36 | 2 | 324.2 | 3.4 | 111.2 | 18.3 |
| 3 1 9 | 1.6476 | 55.75 | 2 | 157.4 | 0.8 | 76.8 | 8.6 |
| 1 3 −9 | 1.6250 | 56.59 | 2 | 273.9 | 2.3 | 70.9 | 7.2 |
| 1 −4 6 | 1.6130 | 57.05 | 2 | 377.7 | 4.3 | 75.7 | 8.1 |
| 2 1 −11 | 1.5853 | 58.14 | 2 | 267.6 | 2.1 | 87.4 | 10.5 |
| −4 1 5 | 1.5833 | 58.22 | 2 | 385.5 | 4.3 | 90.1 | 11.1 |
| 3 −2 8 | 1.5791 | 58.39 | 2 | 181.8 | 0.9 | 74.6 | 7.6 |
| 1 4 8 | 1.5627 | 59.07 | 2 | 285.3 | 2.3 | 74.7 | 7.5 |
| 3 0 −10 | 1.5292 | 60.50 | 2 | 247.5 | 1.6 | 78.2 | 7.9 |
| 3 4 0 | 1.5250 | 60.68 | 2 | 346.9 | 3.1 | 87.5 | 9.8 |
| 2 0 −12 | 1.5213 | 60.84 | 2 | 274.9 | 2.0 | 80.3 | 8.2 |
| 2 −3 9 | 1.5169 | 61.04 | 2 | 284.7 | 2.1 | 102.2 | 13.3 |
| 1 5 3 | 1.5117 | 61.27 | 2 | 432.8 | 4.8 | 107.2 | 14.5 |
| −1 1 13 | 1.5113 | 61.29 | 2 | 238.9 | 1.5 | 93.7 | 11.1 |
| 2 4 −6 | 1.5068 | 61.49 | 2 | 275.9 | 1.9 | 77.3 | 7.5 |
| 4 2 6 | 1.5024 | 61.69 | 2 | 259.9 | 1.7 | 75.3 | 7.1 |
| 3 −4 0 | 1.4908 | 62.22 | 2 | 202.3 | 1.0 | 85.0 | 8.9 |
| 1 5 −3 | 1.4771 | 62.86 | 2 | 297.7 | 2.1 | 100.5 | 12.3 |
| 4 3 3 | 1.4682 | 63.29 | 2 | 252.7 | 1.5 | 88.9 | 9.5 |
| −3 4 4 | 1.4388 | 64.74 | 2 | 319.1 | 2.3 | 110.8 | 14.3 |
| 4 3 −3 | 1.4369 | 64.83 | 2 | 284.2 | 1.8 | 78.3 | 7.1 |
| 3 −2 10 | 1.4327 | 65.05 | 2 | 358.0 | 2.9 | 117.5 | 16.0 |
| −3 1 11 | 1.4268 | 65.35 | 2 | 289.5 | 1.9 | 92.8 | 9.9 |
| −2 5 1 | 1.4171 | 65.86 | 2 | 259.0 | 1.5 | 81.7 | 7.6 |
| 4 2 8 | 1.4081 | 66.33 | 2 | 212.5 | 1.0 | 79.5 | 7.1 |
| 2 2 −12 | 1.4013 | 66.69 | 2 | 205.7 | 0.9 | 84.5 | 8.0 |
| 2 4 −8 | 1.3951 | 67.03 | 2 | 250.6 | 1.3 | 79.9 | 7.1 |
| 2 1 −13 | 1.3930 | 67.14 | 2 | 197.5 | 0.8 | 88.9 | 8.8 |
| 0 3 13 | 1.3764 | 68.06 | 2 | 310.5 | 2.0 | 99.5 | 10.8 |
| −1 5 7 | 1.3696 | 68.45 | 2 | 290.7 | 1.7 | 127.0 | 17.4 |
| 4 −3 5 | 1.3689 | 68.49 | 2 | 144.4 | 0.4 | 88.8 | 8.5 |
| 2 4 10 | 1.3588 | 69.07 | 2 | 163.4 | 0.5 | 85.5 | 7.8 |
| −4 2 8 | 1.3575 | 69.15 | 2 | 248.5 | 1.2 | 96.9 | 10.0 |
| 5 1 5 | 1.3474 | 69.74 | 2 | 312.5 | 1.9 | 98.7 | 10.3 |
| 0 2 −14 | 1.3469 | 69.76 | 2 | 339.3 | 2.2 | 107.8 | 12.2 |

### Limits

As a test, six supercells were drawn from the harmonic phonons' own distribution of displacements, with zero-point motion. This is the rms force that the harmonic constants miss in them, as a share of the whole, at the first of 100, 300 and 600 K where it passes 40%. The test's supercell is smaller than the phonons', and has harmonic constants of its own. A large share need not shift an element's mean frequency much.

| T (K) | All atoms of S153 | O | Zn | Sb |
| --- | --- | --- | --- | --- |
| 600 | 41% | 41% | 68% | 37% |

Texture, absorption, anomalous scattering and diffuse scattering are left out. In S153 41% of the rms force at 600 K isn't harmonic, so its values at that temperature and above are rough. No separate long-range electric term is added to the phonons, so the splitting of longitudinal from transverse optical modes is missing at Γ and rough near it.

The expansion behind the warm cell proved to hang on the size of the strains used to find it, so that cell and its lines' angles are rough.

## Local structure and the atoms' vibrations of polymorph S153

The phonons here are calculated in the learned interatomic potential that was used for the structure search.

Total scattering and X-ray absorption fine structure see distances between atoms, blurred by vibration. Neighbours tend to move together, so the blur is less than their separate motions would give. For two atoms joined by the unit vector d, the mean square relative displacement is σ² = d·U₁·d + d·U₂·d − 2⟨(d·u₁)(d·u₂)⟩, where U is an atom's own mean square displacement and the last term is summed over all the phonons with their phases.

### Polymorph S153

The phonons are the learned potential's, from a supercell of 2368 atoms and a mesh of 10×8×4 wave vectors. Distances are those of its static structure, with no thermal expansion.

#### Near contacts

Each row is a set of contacts that symmetry makes equal, in the first shell of its two elements. Two elements are listed if their shortest distance is within 1.25 times the larger of their nearest-neighbour distances. A shell ends at the widest gap in their distances that begins within 1.35 times the shortest. σ² is in Å². The last column is the share of the two atoms' separate motion at 300 K that their moving together removes.

| Pair | Length (Å) | In the primitive cell | σ² at 20 K | σ² at 100 K | σ² at 200 K | σ² at 300 K | σ² at 450 K | σ² at 600 K | Correlation |
| --- | --- | --- | --- | --- | --- | --- | --- | --- | --- |
| Zn–O | 1.929 | 1 | 0.0026 | 0.0027 | 0.0030 | 0.0035 | 0.0045 | 0.0057 | 83% |
| Zn–O | 1.930 | 1 | 0.0025 | 0.0026 | 0.0029 | 0.0035 | 0.0045 | 0.0056 | 87% |
| Zn–O | 1.940 | 1 | 0.0027 | 0.0028 | 0.0032 | 0.0039 | 0.0050 | 0.0063 | 88% |
| Zn–O | 1.959 | 1 | 0.0027 | 0.0029 | 0.0033 | 0.0040 | 0.0052 | 0.0065 | 85% |
| Zn–O | 1.960 | 1 | 0.0029 | 0.0032 | 0.0039 | 0.0048 | 0.0065 | 0.0083 | 88% |
| Zn–O | 1.983 | 1 | 0.0032 | 0.0036 | 0.0045 | 0.0058 | 0.0079 | 0.0101 | 75% |
| Zn–O | 2.045 | 1 | 0.0037 | 0.0041 | 0.0052 | 0.0067 | 0.0093 | 0.0120 | 77% |
| Zn–O | 2.062 | 1 | 0.0040 | 0.0045 | 0.0058 | 0.0076 | 0.0107 | 0.0138 | 85% |
| Sb–O | 1.927 | 1 | 0.0019 | 0.0019 | 0.0020 | 0.0022 | 0.0026 | 0.0032 | 91% |
| Sb–O | 1.929 | 1 | 0.0019 | 0.0019 | 0.0020 | 0.0022 | 0.0026 | 0.0032 | 91% |
| Sb–O | 1.933 | 1 | 0.0018 | 0.0019 | 0.0020 | 0.0021 | 0.0026 | 0.0031 | 91% |
| Sb–O | 1.937 | 1 | 0.0019 | 0.0019 | 0.0020 | 0.0023 | 0.0027 | 0.0033 | 92% |
| Sb–O | 1.938 | 1 | 0.0019 | 0.0020 | 0.0020 | 0.0022 | 0.0027 | 0.0033 | 92% |
| Sb–O | 1.940 | 1 | 0.0019 | 0.0019 | 0.0020 | 0.0022 | 0.0027 | 0.0032 | 92% |
| Sb–O | 1.941 | 1 | 0.0019 | 0.0019 | 0.0020 | 0.0022 | 0.0027 | 0.0033 | 91% |
| Sb–O | 1.943 | 1 | 0.0019 | 0.0019 | 0.0020 | 0.0023 | 0.0027 | 0.0033 | 93% |
| Sb–O | 1.943 | 1 | 0.0019 | 0.0019 | 0.0020 | 0.0023 | 0.0028 | 0.0034 | 93% |
| Sb–O | 1.943 | 1 | 0.0019 | 0.0019 | 0.0020 | 0.0023 | 0.0027 | 0.0033 | 92% |
| Sb–O | 1.943 | 1 | 0.0020 | 0.0020 | 0.0021 | 0.0023 | 0.0028 | 0.0034 | 92% |
| Sb–O | 1.944 | 1 | 0.0019 | 0.0019 | 0.0020 | 0.0022 | 0.0027 | 0.0033 | 94% |
| Sb–O | 1.948 | 1 | 0.0019 | 0.0019 | 0.0021 | 0.0023 | 0.0028 | 0.0034 | 92% |
| Sb–O | 1.949 | 1 | 0.0020 | 0.0020 | 0.0021 | 0.0024 | 0.0029 | 0.0036 | 92% |
| Sb–O | 1.950 | 1 | 0.0020 | 0.0020 | 0.0021 | 0.0023 | 0.0028 | 0.0034 | 92% |
| Sb–O | 1.951 | 1 | 0.0019 | 0.0019 | 0.0021 | 0.0023 | 0.0028 | 0.0034 | 93% |
| Sb–O | 1.952 | 1 | 0.0019 | 0.0020 | 0.0021 | 0.0023 | 0.0028 | 0.0035 | 93% |
| Sb–O | 1.953 | 1 | 0.0019 | 0.0020 | 0.0021 | 0.0023 | 0.0029 | 0.0035 | 93% |
| Sb–O | 1.953 | 1 | 0.0019 | 0.0020 | 0.0021 | 0.0023 | 0.0028 | 0.0034 | 90% |
| Sb–O | 1.954 | 1 | 0.0020 | 0.0020 | 0.0021 | 0.0024 | 0.0030 | 0.0036 | 94% |
| Sb–O | 1.954 | 1 | 0.0019 | 0.0019 | 0.0021 | 0.0023 | 0.0029 | 0.0035 | 93% |
| Sb–O | 1.954 | 1 | 0.0020 | 0.0020 | 0.0021 | 0.0023 | 0.0029 | 0.0035 | 90% |
| Sb–O | 1.957 | 1 | 0.0021 | 0.0021 | 0.0022 | 0.0024 | 0.0030 | 0.0037 | 91% |
| Sb–O | 1.958 | 1 | 0.0020 | 0.0021 | 0.0023 | 0.0026 | 0.0033 | 0.0040 | 87% |
| Sb–O | 1.959 | 1 | 0.0020 | 0.0020 | 0.0021 | 0.0024 | 0.0029 | 0.0036 | 95% |
| Sb–O | 1.959 | 1 | 0.0020 | 0.0020 | 0.0022 | 0.0024 | 0.0030 | 0.0037 | 92% |
| Sb–O | 1.961 | 1 | 0.0020 | 0.0020 | 0.0022 | 0.0025 | 0.0030 | 0.0037 | 93% |
| Sb–O | 1.962 | 1 | 0.0020 | 0.0020 | 0.0021 | 0.0024 | 0.0030 | 0.0036 | 94% |
| Sb–O | 1.963 | 1 | 0.0020 | 0.0021 | 0.0022 | 0.0025 | 0.0031 | 0.0038 | 92% |
| Sb–O | 1.963 | 1 | 0.0020 | 0.0020 | 0.0022 | 0.0025 | 0.0031 | 0.0037 | 93% |
| Sb–O | 1.967 | 1 | 0.0021 | 0.0021 | 0.0023 | 0.0026 | 0.0032 | 0.0040 | 93% |
| Sb–O | 1.969 | 1 | 0.0020 | 0.0020 | 0.0022 | 0.0025 | 0.0031 | 0.0037 | 92% |
| Sb–O | 1.970 | 1 | 0.0020 | 0.0021 | 0.0022 | 0.0025 | 0.0030 | 0.0037 | 93% |
| Sb–O | 1.970 | 1 | 0.0020 | 0.0020 | 0.0022 | 0.0025 | 0.0031 | 0.0037 | 93% |
| Sb–O | 1.970 | 1 | 0.0020 | 0.0021 | 0.0022 | 0.0025 | 0.0031 | 0.0038 | 94% |
| Sb–O | 1.971 | 1 | 0.0021 | 0.0021 | 0.0022 | 0.0025 | 0.0031 | 0.0038 | 93% |
| Sb–O | 1.972 | 1 | 0.0021 | 0.0021 | 0.0022 | 0.0025 | 0.0031 | 0.0038 | 94% |
| Sb–O | 1.973 | 1 | 0.0020 | 0.0021 | 0.0022 | 0.0025 | 0.0031 | 0.0038 | 94% |
| Sb–O | 1.973 | 1 | 0.0021 | 0.0021 | 0.0022 | 0.0025 | 0.0031 | 0.0038 | 92% |
| Sb–O | 1.974 | 1 | 0.0020 | 0.0020 | 0.0022 | 0.0025 | 0.0031 | 0.0038 | 91% |
| Sb–O | 1.977 | 1 | 0.0021 | 0.0021 | 0.0023 | 0.0027 | 0.0034 | 0.0041 | 90% |
| Sb–O | 1.979 | 1 | 0.0021 | 0.0021 | 0.0023 | 0.0026 | 0.0032 | 0.0040 | 89% |
| Sb–O | 1.980 | 1 | 0.0021 | 0.0021 | 0.0023 | 0.0027 | 0.0034 | 0.0042 | 92% |
| Sb–O | 1.981 | 1 | 0.0021 | 0.0022 | 0.0023 | 0.0027 | 0.0034 | 0.0042 | 93% |
| Sb–O | 1.982 | 1 | 0.0021 | 0.0022 | 0.0023 | 0.0027 | 0.0033 | 0.0041 | 88% |
| Sb–O | 1.986 | 1 | 0.0021 | 0.0021 | 0.0023 | 0.0026 | 0.0032 | 0.0040 | 88% |
| Sb–O | 1.986 | 1 | 0.0021 | 0.0022 | 0.0024 | 0.0028 | 0.0035 | 0.0043 | 90% |
| Sb–O | 1.986 | 1 | 0.0021 | 0.0022 | 0.0024 | 0.0028 | 0.0035 | 0.0043 | 92% |
| Sb–O | 1.990 | 1 | 0.0021 | 0.0022 | 0.0023 | 0.0027 | 0.0033 | 0.0041 | 88% |
| Sb–O | 1.992 | 1 | 0.0021 | 0.0022 | 0.0024 | 0.0027 | 0.0034 | 0.0042 | 88% |
| Sb–O | 1.994 | 1 | 0.0022 | 0.0023 | 0.0025 | 0.0029 | 0.0037 | 0.0046 | 91% |
| Sb–O | 1.997 | 1 | 0.0022 | 0.0022 | 0.0024 | 0.0028 | 0.0035 | 0.0044 | 88% |
| Sb–O | 1.999 | 1 | 0.0022 | 0.0023 | 0.0025 | 0.0028 | 0.0036 | 0.0044 | 89% |
| Sb–O | 2.003 | 1 | 0.0022 | 0.0022 | 0.0025 | 0.0029 | 0.0037 | 0.0045 | 90% |
| Sb–O | 2.003 | 1 | 0.0022 | 0.0022 | 0.0024 | 0.0028 | 0.0035 | 0.0044 | 90% |
| Sb–O | 2.004 | 1 | 0.0021 | 0.0022 | 0.0026 | 0.0030 | 0.0039 | 0.0049 | 88% |
| Sb–O | 2.005 | 1 | 0.0023 | 0.0024 | 0.0026 | 0.0031 | 0.0040 | 0.0050 | 88% |
| Sb–O | 2.007 | 1 | 0.0022 | 0.0023 | 0.0026 | 0.0030 | 0.0038 | 0.0047 | 91% |
| Sb–O | 2.007 | 1 | 0.0022 | 0.0023 | 0.0025 | 0.0029 | 0.0037 | 0.0046 | 89% |
| Sb–O | 2.008 | 1 | 0.0022 | 0.0023 | 0.0026 | 0.0030 | 0.0039 | 0.0048 | 90% |
| Sb–O | 2.014 | 1 | 0.0023 | 0.0025 | 0.0029 | 0.0034 | 0.0045 | 0.0056 | 91% |
| Sb–O | 2.014 | 1 | 0.0023 | 0.0024 | 0.0027 | 0.0032 | 0.0041 | 0.0051 | 88% |
| Sb–O | 2.020 | 1 | 0.0023 | 0.0024 | 0.0027 | 0.0032 | 0.0042 | 0.0052 | 89% |
| Sb–O | 2.023 | 1 | 0.0023 | 0.0023 | 0.0026 | 0.0030 | 0.0038 | 0.0048 | 89% |
| Sb–O | 2.031 | 1 | 0.0022 | 0.0023 | 0.0026 | 0.0031 | 0.0039 | 0.0049 | 86% |
| Sb–O | 2.053 | 1 | 0.0026 | 0.0028 | 0.0033 | 0.0040 | 0.0053 | 0.0067 | 87% |
| Sb–O | 2.057 | 1 | 0.0027 | 0.0029 | 0.0035 | 0.0044 | 0.0059 | 0.0075 | 84% |
| Sb–O | 2.070 | 1 | 0.0028 | 0.0030 | 0.0036 | 0.0044 | 0.0059 | 0.0076 | 84% |
| Sb–O | 2.085 | 1 | 0.0027 | 0.0030 | 0.0036 | 0.0044 | 0.0059 | 0.0075 | 85% |
| Sb–O | 2.100 | 1 | 0.0028 | 0.0030 | 0.0035 | 0.0043 | 0.0057 | 0.0072 | 85% |
| Sb–O | 2.103 | 1 | 0.0028 | 0.0030 | 0.0036 | 0.0045 | 0.0061 | 0.0078 | 81% |
| Sb–O | 2.117 | 1 | 0.0029 | 0.0033 | 0.0043 | 0.0055 | 0.0075 | 0.0097 | 79% |
| Sb–O | 2.131 | 1 | 0.0031 | 0.0036 | 0.0048 | 0.0063 | 0.0087 | 0.0113 | 74% |
| Sb–O | 2.236 | 1 | 0.0043 | 0.0059 | 0.0089 | 0.0123 | 0.0177 | 0.0233 | 54% |
| Sb–O | 2.306 | 1 | 0.0042 | 0.0053 | 0.0078 | 0.0108 | 0.0154 | 0.0202 | 62% |
| Sb–O | 2.364 | 1 | 0.0042 | 0.0057 | 0.0087 | 0.0121 | 0.0174 | 0.0229 | 58% |

Where a shell is narrow, a measurement sees its thermal σ² and the static variance of its lengths added together. By kind, and split at any gap of over 0.2 Å, these are:

| Pair | Contacts in the primitive cell | Mean length (Å) | Static variance (Å²) | Thermal σ² at 20 K (Å²) | At 300 K | Range of lengths (Å) | Range of σ² at 300 K |
| --- | --- | --- | --- | --- | --- | --- | --- |
| Zn–O | 8 | 1.976 | 0.0023 | 0.0030 | 0.0050 | 1.929 to 2.062 | 0.0035 to 0.0076 |
| Sb–O | 76 | 1.997 | 0.0059 | 0.0022 | 0.0032 | 1.927 to 2.364 | 0.0021 to 0.0123 |

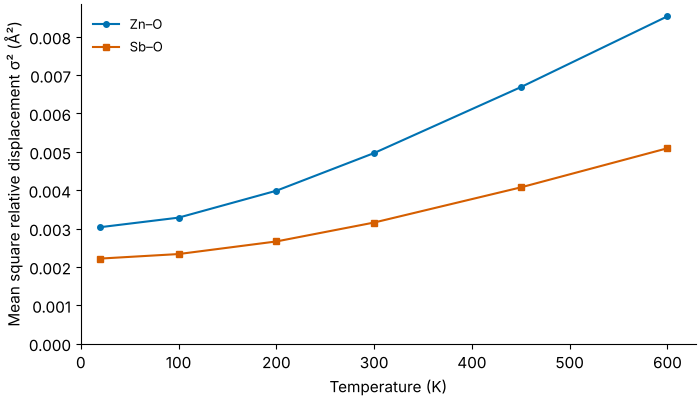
The mean σ² of each kind of near contact in S153. A stiff bond has a small value that rises slowly.

#### Pair distribution

Every pair within 13.5 Å adds a Gaussian of variance σ² at its distance. With ρᵢⱼ(r) the pairs of two elements per Å and per atom, each counted from both of its atoms, ρ the atoms per Å³ and w an element's weight, G(r) = Σ wᵢ·wⱼ·ρᵢⱼ(r)/(⟨w⟩²·r) − 4πr·ρ. Here ρ = 1/17.441. For X-rays w is taken as the atomic number, and for neutrons it is the natural element's scattering length in pymatgen's table. At 300 K, in 1/Å²:

| r (Å) | X-rays | neutrons |
| --- | --- | --- |
| 1.20 | −0.86 | −0.86 |
| 1.30 | −0.94 | −0.94 |
| 1.40 | −1.01 | −1.01 |
| 1.50 | −1.08 | −1.08 |
| 1.60 | −1.15 | −1.15 |
| 1.70 | −1.22 | −1.22 |
| 1.80 | −1.24 | −1.20 |
| 1.90 | 1.19 | 2.67 |
| 2.00 | 3.00 | 5.42 |
| 2.10 | −0.61 | −0.08 |
| 2.20 | −1.37 | −1.24 |
| 2.30 | −1.54 | −1.47 |
| 2.40 | −1.62 | −1.52 |
| 2.50 | −1.65 | −1.33 |
| 2.60 | −1.58 | −0.66 |
| 2.70 | −1.44 | 0.33 |
| 2.80 | −1.34 | 1.20 |
| 2.90 | −1.30 | 1.30 |
| 3.00 | −1.16 | 0.64 |
| 3.10 | −0.92 | 0.01 |
| 3.20 | −1.14 | −0.39 |
| 3.30 | −0.72 | −0.40 |
| 3.40 | 1.07 | −0.03 |
| 3.50 | 2.98 | 0.31 |
| 3.60 | 3.77 | 0.35 |
| 3.70 | 1.55 | −0.23 |
| 3.80 | 0.94 | −0.43 |
| 3.90 | 1.08 | −0.46 |
| 4.00 | 0.98 | −0.47 |
| 4.10 | 0.97 | −0.36 |
| 4.20 | 1.12 | −0.14 |
| 4.30 | 1.19 | 0.12 |
| 4.40 | 1.13 | 0.30 |
| 4.50 | 0.95 | 0.38 |
| 4.60 | 0.67 | 0.47 |
| 4.70 | 0.25 | 0.46 |
| 4.80 | −0.32 | 0.19 |
| 4.90 | −0.84 | −0.11 |
| 5.00 | −1.14 | −0.20 |
| 5.10 | −1.34 | −0.22 |
| 5.20 | −1.47 | −0.23 |
| 5.30 | −1.49 | −0.24 |
| 5.40 | −1.45 | −0.30 |
| 5.50 | −1.29 | −0.37 |
| 5.60 | −1.08 | −0.35 |
| 5.70 | −0.96 | −0.25 |
| 5.80 | −0.85 | −0.11 |
| 5.90 | −0.72 | 0.01 |
| 6.00 | −0.49 | 0.11 |
| 6.10 | −0.11 | 0.19 |
| 6.20 | 0.17 | 0.14 |
| 6.30 | 0.15 | −0.04 |
| 6.40 | −0.04 | −0.28 |
| 6.50 | −0.23 | −0.50 |
| 6.60 | −0.25 | −0.63 |
| 6.70 | 0.12 | −0.51 |
| 6.80 | 0.84 | −0.12 |
| 6.90 | 1.62 | 0.38 |
| 7.00 | 2.10 | 0.79 |
| 7.10 | 1.92 | 0.91 |
| 7.20 | 1.22 | 0.78 |
| 7.30 | 0.62 | 0.57 |
| 7.40 | 0.39 | 0.37 |
| 7.50 | 0.46 | 0.28 |
| 7.60 | 0.78 | 0.35 |
| 7.70 | 1.16 | 0.47 |
| 7.80 | 1.05 | 0.39 |
| 7.90 | 0.31 | 0.08 |
| 8.00 | −0.53 | −0.25 |

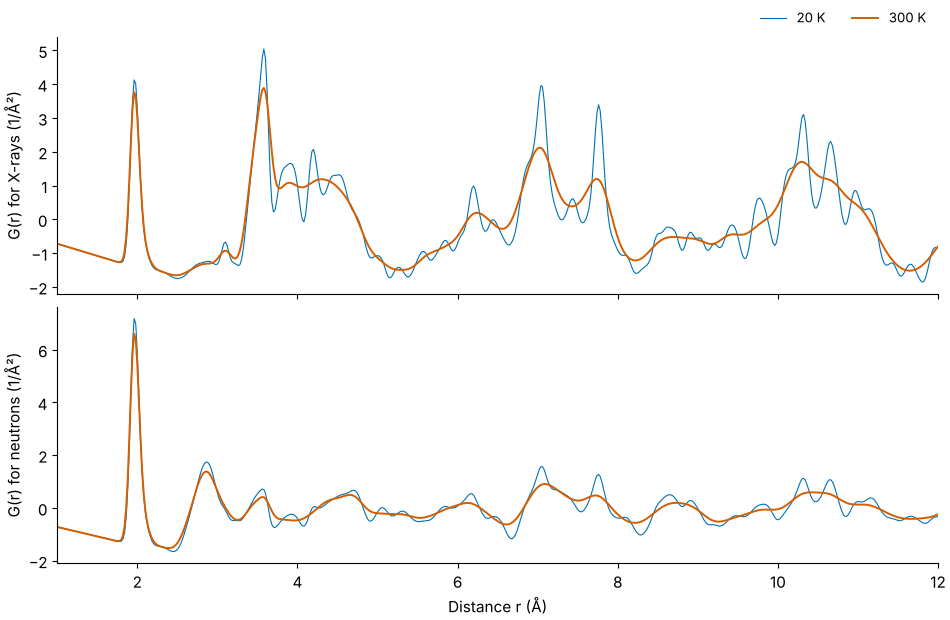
The reduced pair distribution function of S153 at 20 and 300 K, weighted for X-rays and for neutrons. The peaks' widths come from harmonic vibration alone, with no instrument's blur.

#### Kinetic energies and isotopes

An atom's kinetic energy K is half of its share of every mode's energy, and its mean force constant is its mass times its mean square angular frequency. K exceeds the classical 3kT/2 by an amount that, when hot, goes as the force constant over the mass, so among one element's sites the stiffest draws the heavy isotopes most. Modes too soft to count elsewhere are given their classical energy here. For a nominal isotope one unit heavier than the element's mean mass m, whether or not it has one, ln β = (K/kT − 3/2)/(m + 1), to first order in the mass. For the first site below at 300 K that is (53.053/25.852 − 1.5)/(16.00 + 1) = 32.48×10⁻³. Between two phases at equilibrium the difference of their 1000 ln β is the vibrational part of the fractionation, per thousand. In the heaviest elements the nucleus's size matters more.

| Element | Atoms | Nearest neighbour (Å) | K at 20 K (meV) | K at 300 K | K at 600 K | Force constant (N/m) | 1000 ln β at 300 K | At 600 K |
| --- | --- | --- | --- | --- | --- | --- | --- | --- |
| O | 1 | 1.944 | 37.608 | 53.053 | 85.432 | 208 | 32.48 | 8.96 |
| O | 1 | 1.963 | 38.937 | 53.369 | 85.548 | 210 | 33.20 | 9.09 |
| O | 1 | 1.950 | 39.350 | 53.702 | 85.750 | 216 | 33.96 | 9.32 |
| O | 1 | 1.954 | 36.632 | 52.061 | 84.810 | 190 | 30.23 | 8.25 |
| O | 1 | 1.959 | 38.509 | 53.344 | 85.578 | 211 | 33.14 | 9.13 |
| O | 1 | 1.963 | 37.220 | 52.353 | 84.960 | 194 | 30.89 | 8.42 |
| O | 1 | 1.927 | 38.285 | 53.041 | 85.385 | 206 | 32.46 | 8.91 |
| O | 1 | 1.937 | 36.298 | 51.803 | 84.661 | 186 | 29.64 | 8.08 |
| O | 1 | 1.940 | 38.485 | 53.578 | 85.734 | 216 | 33.68 | 9.30 |
| O | 1 | 1.952 | 37.667 | 53.284 | 85.574 | 212 | 33.01 | 9.12 |
| O | 1 | 1.979 | 39.626 | 53.466 | 85.552 | 210 | 33.42 | 9.10 |
| O | 1 | 1.941 | 38.827 | 53.805 | 85.857 | 219 | 34.19 | 9.44 |
| O | 1 | 1.929 | 42.509 | 54.706 | 86.189 | 226 | 36.24 | 9.82 |
| O | 1 | 1.938 | 37.746 | 52.445 | 84.972 | 194 | 31.10 | 8.44 |
| O | 1 | 1.999 | 39.245 | 52.278 | 84.781 | 188 | 30.72 | 8.22 |
| O | 1 | 1.943 | 38.481 | 53.107 | 85.417 | 207 | 32.61 | 8.94 |
| O | 1 | 1.930 | 45.352 | 57.525 | 87.937 | 274 | 42.66 | 11.81 |
| O | 1 | 1.972 | 39.743 | 53.476 | 85.544 | 209 | 33.45 | 9.09 |
| O | 1 | 1.943 | 36.774 | 52.561 | 85.147 | 200 | 31.36 | 8.64 |
| O | 1 | 1.953 | 38.178 | 53.207 | 85.503 | 209 | 32.83 | 9.04 |
| O | 1 | 1.977 | 38.510 | 52.924 | 85.261 | 202 | 32.19 | 8.77 |
| O | 1 | 1.943 | 40.058 | 54.197 | 86.036 | 223 | 35.09 | 9.65 |
| O | 1 | 1.967 | 37.147 | 52.407 | 85.020 | 196 | 31.01 | 8.49 |
| O | 1 | 1.951 | 39.349 | 53.965 | 85.972 | 222 | 34.56 | 9.58 |
| O | 1 | 1.971 | 36.926 | 51.625 | 84.481 | 181 | 29.23 | 7.88 |
| O | 1 | 1.929 | 38.613 | 53.111 | 85.402 | 206 | 32.62 | 8.93 |
| O | 1 | 1.943 | 36.583 | 51.923 | 84.713 | 188 | 29.91 | 8.14 |
| O | 1 | 1.958 | 38.195 | 53.275 | 85.521 | 210 | 32.99 | 9.06 |
| O | 1 | 1.948 | 36.968 | 52.747 | 85.256 | 203 | 31.79 | 8.76 |
| O | 1 | 1.953 | 39.121 | 53.647 | 85.719 | 215 | 33.83 | 9.29 |
| O | 1 | 1.933 | 39.557 | 54.110 | 86.009 | 223 | 34.89 | 9.62 |
| O | 1 | 1.983 | 41.476 | 53.706 | 85.572 | 209 | 33.97 | 9.12 |
| O | 1 | 1.957 | 37.104 | 51.966 | 84.687 | 186 | 30.01 | 8.11 |
| O | 1 | 1.982 | 41.374 | 53.685 | 85.592 | 210 | 33.92 | 9.14 |
| O | 1 | 1.954 | 39.214 | 53.270 | 85.477 | 208 | 32.98 | 9.01 |
| O | 1 | 1.959 | 42.813 | 55.202 | 86.507 | 235 | 37.37 | 10.18 |
| O | 1 | 1.961 | 40.530 | 54.096 | 85.935 | 220 | 34.86 | 9.53 |
| O | 1 | 1.949 | 38.103 | 52.624 | 85.114 | 198 | 31.51 | 8.60 |
| Zn | 1 | 1.929 | 17.635 | 42.414 | 79.448 | 199 | 2.12 | 0.55 |
| Zn | 1 | 1.940 | 17.105 | 42.188 | 79.323 | 186 | 1.99 | 0.51 |
| Sb | 1 | 1.953 | 15.571 | 42.215 | 79.380 | 361 | 1.08 | 0.29 |
| Sb | 1 | 1.943 | 15.322 | 42.235 | 79.396 | 364 | 1.09 | 0.29 |
| Sb | 1 | 1.974 | 15.472 | 41.782 | 79.130 | 309 | 0.95 | 0.25 |
| Sb | 1 | 1.940 | 15.655 | 42.197 | 79.373 | 359 | 1.08 | 0.29 |
| Sb | 1 | 1.927 | 15.332 | 41.975 | 79.246 | 333 | 1.01 | 0.27 |
| Sb | 1 | 1.937 | 15.258 | 42.273 | 79.417 | 368 | 1.10 | 0.29 |
| Sb | 1 | 1.979 | 14.472 | 41.604 | 79.036 | 291 | 0.89 | 0.23 |
| Sb | 1 | 1.999 | 15.036 | 41.637 | 79.047 | 292 | 0.90 | 0.23 |
| Sb | 1 | 1.962 | 15.507 | 42.012 | 79.261 | 336 | 1.02 | 0.27 |
| Sb | 1 | 1.963 | 14.851 | 42.043 | 79.283 | 341 | 1.03 | 0.27 |
| Sb | 1 | 1.938 | 15.210 | 41.915 | 79.212 | 326 | 0.99 | 0.26 |
| Sb | 1 | 1.950 | 15.449 | 42.121 | 79.326 | 349 | 1.05 | 0.28 |
| Sb | 1 | 1.944 | 15.804 | 42.227 | 79.384 | 361 | 1.09 | 0.29 |
| Sb | 1 | 1.949 | 15.558 | 42.142 | 79.340 | 352 | 1.06 | 0.28 |
| Sb | 1 | 1.997 | 15.707 | 41.821 | 79.142 | 311 | 0.96 | 0.25 |
| Sb | 1 | 1.933 | 15.665 | 42.202 | 79.376 | 360 | 1.08 | 0.29 |
| Sb | 1 | 1.929 | 15.251 | 41.909 | 79.210 | 326 | 0.99 | 0.26 |
| Sb | 1 | 1.943 | 15.129 | 42.258 | 79.411 | 367 | 1.10 | 0.29 |
| Sb | 1 | 1.953 | 14.631 | 41.785 | 79.143 | 313 | 0.95 | 0.25 |
| Sb | 1 | 1.982 | 15.190 | 41.694 | 79.079 | 299 | 0.92 | 0.24 |
| Sb | 1 | 1.951 | 15.816 | 42.144 | 79.336 | 351 | 1.06 | 0.28 |
| Sb | 1 | 1.969 | 15.008 | 41.912 | 79.207 | 325 | 0.99 | 0.26 |
| Sb | 1 | 1.957 | 15.158 | 41.771 | 79.126 | 309 | 0.94 | 0.25 |
| Sb | 1 | 1.943 | 15.427 | 42.065 | 79.295 | 343 | 1.04 | 0.27 |

### Limits

As a test, six supercells were drawn from the harmonic phonons' own distribution of displacements, with zero-point motion. This is the rms force that the harmonic constants miss in them, as a share of the whole, at the first of 100, 300 and 600 K where it passes 40%. The test's supercell is smaller than the phonons', and has harmonic constants of its own. A large share need not shift an element's mean frequency much.

| T (K) | All atoms of S153 | O | Zn | Sb |
| --- | --- | --- | --- | --- |
| 600 | 41% | 41% | 68% | 37% |

The motion is harmonic, so the peaks are symmetric. These values have no error bar of their own. In S153 41% of the rms force at 600 K isn't harmonic, so its values at that temperature and above are rough. No separate long-range electric term is added to the phonons, so the splitting of longitudinal from transverse optical modes is missing at Γ and rough near it.

## Optical properties of ZnSb12O19 in polymorph S153

It is one ordered structure, in space group P1.

#### Set-up

The cell has 64 atoms, and these vectors in Å, which fix the axes x, y and z and all fractional coordinates: a₁ = (7.0624, -0.0117, -0.0046); a₂ = (0.2411, 7.7731, -0.0146); a₃ = (0.6805, 1.2874, 20.3719). The ground state is that of r²SCAN+rVV10 in VASP, at 600 eV on a 3×2×1 mesh, with 612 valence electrons.

```
       N       E                     dE             d eps       ncg     rms          rms(c)
DAV:   1    -0.932838699647E+03   -0.93284E+03   -0.14466E+01  5496   0.306E+01    0.337E+00
DAV:   2    -0.932993624269E+03   -0.15492E+00   -0.20305E+00  5592   0.167E+01    0.173E+00
DAV:   3    -0.933026928212E+03   -0.33304E-01   -0.54465E-01  5824   0.747E+00    0.105E+00
DAV:   4    -0.933041423065E+03   -0.14495E-01   -0.14250E-01  5800   0.310E+00    0.779E-01
DAV:   5    -0.933043730558E+03   -0.23075E-02   -0.32114E-02  5552   0.151E+00    0.585E-01
DAV:   6    -0.933043025089E+03    0.70547E-03   -0.20987E-02  5824   0.151E+00    0.155E-01
DAV:   7    -0.933043340900E+03   -0.31581E-03   -0.66324E-03  5440   0.968E-01    0.723E-02
DAV:   8    -0.933043515435E+03   -0.17454E-03   -0.29410E-03  5088   0.519E-01    0.484E-02
DAV:   9    -0.933043621675E+03   -0.10624E-03   -0.10884E-03  4160   0.205E-01    0.179E-02
DAV:  10    -0.933043623692E+03   -0.20175E-05   -0.36969E-04  3336   0.137E-01    0.889E-03
DAV:  11    -0.933043632355E+03   -0.86624E-05   -0.16203E-04  2872   0.950E-02
   1 F= -.93304363E+03 E0= -.93304363E+03  d E =-.990805E-24
```

Its density was then held while many empty bands were found on other meshes. ε₂ is the sum of the squared dipoles of all the vertical transitions at each energy, broadened by Gaussians of 0.1 eV, since tetrahedra need too much memory in so large a cell. This treats electrons and holes as independent, so it has no excitons, no local fields and no transitions that need a phonon. These are the optical run's main settings.

```
ENCUT = 600
NBANDS = 617
ISMEAR = 0
SIGMA = 0.1
METAGGA = R2SCAN
LUSE_VDW = True
BPARAM = 11.95
CPARAM = 0.0093
ICHARG = 11
LOPTICS = True
OMEGAMAX = 120
NEDOS = 12001
CSHIFT = 1e-06
```

#### Convergence

On the 3×2×1 mesh VASP's real part begins with the static tensor:

```
  frequency dependent      REAL DIELECTRIC FUNCTION (independent particle, no local field effects) density-density
     E(ev)        X           Y           Z
    0.000000    4.637366    4.571187    4.705319
```

On the 4×3×1 mesh VASP's real part begins with the static tensor:

```
  frequency dependent      REAL DIELECTRIC FUNCTION (independent particle, no local field effects) density-density
     E(ev)        X           Y           Z
    0.000000    4.639380    4.551831    4.705753
```

| Mesh | Distinct points | Bands | Complete to (eV) | Least direct gap (eV) | ε₁(0) along x | Along y | Along z | Mean |
| --- | --- | --- | --- | --- | --- | --- | --- | --- |
| 3×2×1 | 4 | 624 | 23.97 | 2.925 | 4.637 | 4.571 | 4.705 | 4.637 |
| 4×3×1 | 7 | 624 | 24.01 | 2.868 | 4.639 | 4.551 | 4.705 | 4.632 |

A run is complete up to its top band's lowest level, measured from the valence top. VASP rounds the number of bands up to suit its processors, so two meshes can have unlike numbers. The finer mesh is the one used from here on. As a check, the static limit was also summed directly from the dipoles at the mesh's points, as ε = 1 + (8π e²/V) Σ w r²/ΔE, where r² is the squared dipole as a mean over x, y and z, with e² = 14.400 eV Å, V = 1118.57 Å³ and w each point's weight with its spins. That gives 4.632, against 4.632 from VASP. Up to 21 eV, where both runs are complete, this sum is 4.544 on the coarser mesh and 4.538 on the finer. The table shows how this sum and the oscillator strengths build up with the transitions' energy.

| Up to (eV) | ε₁(0) so far | Electrons' worth of strength |
| --- | --- | --- |
| 3 | 1.002 | 0.01 |
| 4 | 1.256 | 2.87 |
| 5 | 1.882 | 13.26 |
| 6 | 2.525 | 29.01 |
| 7 | 3.015 | 45.70 |
| 8 | 3.375 | 62.05 |
| 9 | 3.644 | 77.76 |
| 10 | 3.829 | 91.19 |
| 12 | 4.065 | 114.13 |
| 14 | 4.251 | 139.62 |
| 16 | 4.384 | 163.65 |
| 18 | 4.466 | 182.72 |
| 20 | 4.519 | 198.00 |
| 22 | 4.554 | 210.60 |
| 24 | 4.577 | 220.46 |
| 26 | 4.590 | 226.75 |
| 28 | 4.594 | 229.50 |
| 30 | 4.596 | 230.68 |
| all | 4.632 | 282.75 |

A complete set of bands would give about the cell's 612 electrons, so 329 are missing, all in transitions above 24.01 eV. One electron's strength at the energy ΔE adds (4π e² ħ²/mV)/ΔE² = 1.23 eV²/ΔE² to the static permittivity. So the permittivity here is too low, by at most 329 × 1.23/24.01² = 0.70, and by less as far as those transitions lie higher.

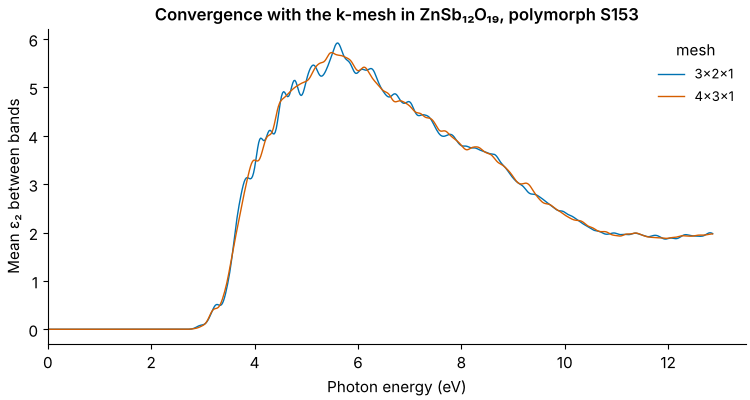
The mean ε₂ of transitions between bands on each k-mesh, as calculated, with no shift and no further smoothing.

#### The gap

The band edges were sought on the finer mesh and in a further run at the held density, at Γ and at the band edges' own points. These are VASP's levels in eV round the gap, where the edges and the least direct gap lie.

```
 k-point     2 :       0.0000    0.0000    0.0000
  band No.  band energies     occupation
    305       2.8710      2.00000
    306       2.9506      2.00000
    307       5.9595      0.00000
    308       6.0811      0.00000
 k-point     1 :       0.5000    0.0000    0.0000
  band No.  band energies     occupation
    305       2.7184      2.00000
    306       2.8472      2.00000
    307       5.7153      0.00000
    308       6.0462      0.00000
```

So r²SCAN+rVV10 has the valence top at Γ and the conduction bottom at (0.5, 0, 0), and its gap is 5.7153 − 2.9506 = 2.765 eV. The least direct gap is 2.868 eV, at (0.5, 0, 0).

A semilocal functional tends to make gaps too narrow, so the levels were calculated again in the hybrid HSE06. A gap needs fewer k-points than a spectrum does. It was run at 500 eV on a 2×2×1 mesh, with the band edges' own points added at no weight where the mesh lacks them. r²SCAN was run first with the same settings and no rVV10, to give the starting orbitals and a gap to compare with.

```
 k-point     1 :       0.0000    0.0000    0.0000
  band No.  band energies     occupation
    305       2.8891      2.00000
    306       2.9667      2.00000
    307       6.0146      0.00000
    308       6.1359      0.00000
 k-point     2 :       0.5000    0.0000    0.0000
  band No.  band energies     occupation
    305       2.7357      2.00000
    306       2.8642      2.00000
    307       5.7777      0.00000
    308       6.1110      0.00000
```

Its gap is 5.7777 − 2.9667 = 2.811 eV, and its least direct gap among these few points 2.913 eV. The hybrid then took these settings and cycles.

```
ENCUT = 500
NBANDS = 344
GGA = PE
LHFCALC = True
HFSCREEN = 0.20787
PRECFOCK = Fast
```

```
       N       E                     dE             d eps       ncg     rms          rms(c)
DAV:   1    -0.468439196548E+03   -0.46844E+03   -0.12646E+01  5112   0.342E+01    0.118E+00
DAV:   2    -0.468685956627E+03   -0.24676E+00   -0.19727E+00  5336   0.908E+00    0.146E+00
DAV:   3    -0.468699671064E+03   -0.13714E-01   -0.17540E-01  4952   0.295E+00    0.129E+00
DAV:   4    -0.468702805794E+03   -0.31347E-02   -0.55159E-02  4040   0.155E+00    0.986E-01
DAV:   5    -0.468703995804E+03   -0.11900E-02   -0.18029E-02  3464   0.839E-01    0.753E-01
DAV:   6    -0.468704104795E+03   -0.10899E-03   -0.29732E-03  1960   0.687E-01    0.565E-01
DAV:   7    -0.468704146998E+03   -0.42203E-04   -0.20496E-03  1856   0.587E-01
   1 F= -.46870415E+03 E0= -.46870415E+03  d E =-.466429E-31
```

These are its levels at every point that was run.

```
 k-point     1 :       0.0000    0.0000    0.0000
  band No.  band energies     occupation
    305       2.4322      2.00000
    306       2.5382      2.00000
    307       6.2235      0.00000
    308       6.3461      0.00000
 k-point     2 :       0.5000    0.0000    0.0000
  band No.  band energies     occupation
    305       2.2786      2.00000
    306       2.4096      2.00000
    307       5.9714      0.00000
    308       6.3242      0.00000
 k-point     3 :       0.0000    0.5000    0.0000
  band No.  band energies     occupation
    305       2.3279      2.00000
    306       2.3918      2.00000
    307       6.3095      0.00000
    308       6.4372      0.00000
 k-point     4 :       0.5000    0.5000    0.0000
  band No.  band energies     occupation
    305       2.2810      2.00000
    306       2.3608      2.00000
    307       6.3133      0.00000
    308       6.5228      0.00000
```

The valence top lies at Γ and the conduction bottom at (0.5, 0, 0), so the gap is 5.9714 − 2.5382 = 3.433 eV. Among these points the least direct gap is 3.562 eV, at (0.5, 0, 0). At the same settings the hybrid thus changes the gap by +0.622 eV. Those settings, with no rVV10, a lower cutoff and fewer points, take the gap from r²SCAN+rVV10's 2.765 to 2.811 eV, which no error bar here covers. Against the gap of the spectrum's own bands, HSE06's lies 3.4332 − 2.7647 = 0.6685 eV higher. Moving all their empty levels up by that puts their least direct gap at 2.868 + 0.668 = 3.54 eV.

For an error bar both were run again on a 2×1×1 mesh. First r²SCAN, then HSE06:

```
 k-point     1 :       0.0000    0.0000    0.0000
  band No.  band energies     occupation
    305       2.8965      2.00000
    306       2.9754      2.00000
    307       6.0147      0.00000
    308       6.1369      0.00000
 k-point     2 :       0.5000    0.0000    0.0000
  band No.  band energies     occupation
    305       2.7460      2.00000
    306       2.8712      2.00000
    307       5.7819      0.00000
    308       6.1105      0.00000
```

```
 k-point     1 :       0.0000    0.0000    0.0000
  band No.  band energies     occupation
    305       2.4212      2.00000
    306       2.5322      2.00000
    307       6.2329      0.00000
    308       6.3583      0.00000
 k-point     2 :       0.5000    0.0000    0.0000
  band No.  band energies     occupation
    305       2.2806      2.00000
    306       2.3984      2.00000
    307       5.9923      0.00000
    308       6.3334      0.00000
```

Here the gaps are 5.7819 − 2.9754 = 2.807 eV and 5.9923 − 2.5322 = 3.460 eV, so the hybrid's change is +0.654 eV. HSE06's gaps on the two meshes differ by |3.4332 − 3.4601| = 0.0269 eV.

Heavy atoms' orbitals make up part of the band edges, so r²SCAN was also run with spinors and spin–orbit coupling, self-consistently on a 2×2×1 mesh with the band edges' own points added. These are the edges without the coupling, and then with it, where each level holds one electron.

```
 k-point     1 :       0.0000    0.0000    0.0000
  band No.  band energies     occupation
    305       2.8891      2.00000
    306       2.9667      2.00000
    307       6.0146      0.00000
    308       6.1359      0.00000
 k-point     2 :       0.5000    0.0000    0.0000
  band No.  band energies     occupation
    305       2.7357      2.00000
    306       2.8643      2.00000
    307       5.7777      0.00000
    308       6.1110      0.00000
```

```
 k-point     1 :       0.0000    0.0000    0.0000
  band No.  band energies     occupation
    609       2.8828      1.00000
    610       2.8828      1.00000
    611       2.9595      1.00000
    612       2.9595      1.00000
    613       5.9860      0.00000
    614       5.9860      0.00000
    615       6.1102      0.00000
    616       6.1102      0.00000
 k-point     2 :       0.5000    0.0000    0.0000
  band No.  band energies     occupation
    609       2.7306      1.00000
    610       2.7306      1.00000
    611       2.8581      1.00000
    612       2.8581      1.00000
    613       5.7578      0.00000
    614       5.7578      0.00000
    615       6.0867      0.00000
    616       6.0867      0.00000
```

The gap goes from 5.7777 − 2.9667 = 2.811 eV to 5.7578 − 2.9595 = 2.798 eV, a change of -0.013 eV. Added to HSE06's gap, that gives 3.42 eV. The spectrum below leaves the coupling out.

#### Which transitions are allowed

A transition's oscillator strength along an axis is f = ΔE |r|² / (ħ²/2m), with r the dipole between its two states, read from VASP's file WAVEDER. It is added up over degenerate levels, for one spin. ħ²/2m is 3.810 eV Å². Here and below, physical constants are CODATA's. V1 is the highest filled band and C1 the lowest empty one. Here a transition counts as allowed if f reaches 0.05 along some axis, as forbidden if it stays under 0.001, and as weak in between. These are the lowest at the points of the further run, among those from at most the 11 highest filled bands to at most the 7 lowest empty ones, with r²SCAN+rVV10's own energies.

At (0.5, 0, 0):

| ΔE (eV) | From | To | r² along x, y, z (Å²) | f along x | f along y | f along z | Kind |
| --- | --- | --- | --- | --- | --- | --- | --- |
| 2.868 | V1 (O p 62%, Sb p 17% and Sb s 15%) | C1 (Sb p 46%, O p 23% and Sb s 10%) | 0.0267, 0.0153, 0.0256 | 0.0201 | 0.0115 | 0.0192 | weak |
| 2.997 | V2 (O p 60%, Sb s 17% and Sb p 17%) | C1 (Sb p 46%, O p 23% and Sb s 10%) | 0.0088, 0.0051, 0.0111 | 0.0070 | 0.0040 | 0.0087 | weak |
| 3.036 | V3 (O p 64%, Sb s 15% and Sb p 15%) | C1 (Sb p 46%, O p 23% and Sb s 10%) | 0.0734, 0.0318, 0.0098 | 0.0585 | 0.0254 | 0.0078 | allowed |
| 3.115 | V4 (O p 64%, Sb p 17% and Sb s 14%) | C1 (Sb p 46%, O p 23% and Sb s 10%) | 0.0251, 0.0275, 0.0715 | 0.0205 | 0.0225 | 0.0585 | allowed |
| 3.183 | V5 (O p 62%, Sb p 17% and Sb s 14%) | C1 (Sb p 46%, O p 23% and Sb s 10%) | 0.0000, 0.0129, 0.0077 | 0.0000 | 0.0108 | 0.0064 | weak |
| 3.199 | V1 (O p 62%, Sb p 17% and Sb s 15%) | C2 (Sb p 50% and O p 21%) | 0.0000, 0.0301, 0.0175 | 0.0000 | 0.0253 | 0.0147 | weak |
| 3.209 | V6 (O p 63%, Sb s 15% and Sb p 15%) | C1 (Sb p 46%, O p 23% and Sb s 10%) | 0.0234, 0.0017, 0.0024 | 0.0197 | 0.0014 | 0.0020 | weak |
| 3.265 | V7 (O p 61%, Sb p 19% and Sb s 15%) | C1 (Sb p 46%, O p 23% and Sb s 10%) | 0.0000, 0.0013, 0.0314 | 0.0000 | 0.0011 | 0.0269 | weak |
| 3.321 | V8 (O p 63%, Sb p 17% and Sb s 14%) | C1 (Sb p 46%, O p 23% and Sb s 10%) | 0.0007, 0.0147, 0.0043 | 0.0006 | 0.0128 | 0.0038 | weak |
| 3.328 | V2 (O p 60%, Sb s 17% and Sb p 17%) | C2 (Sb p 50% and O p 21%) | 0.0296, 0.0067, 0.0780 | 0.0259 | 0.0059 | 0.0681 | allowed |
| 3.367 | V3 (O p 64%, Sb s 15% and Sb p 15%) | C2 (Sb p 50% and O p 21%) | 0.0000, 0.0232, 0.0321 | 0.0000 | 0.0205 | 0.0283 | weak |
| 3.386 | V9 (O p 63%, Sb p 17% and Sb s 14%) | C1 (Sb p 46%, O p 23% and Sb s 10%) | 0.0010, 0.0062, 0.0021 | 0.0009 | 0.0055 | 0.0019 | weak |

At Γ:

| ΔE (eV) | From | To | r² along x, y, z (Å²) | f along x | f along y | f along z | Kind |
| --- | --- | --- | --- | --- | --- | --- | --- |
| 3.009 | V1 (O p 59%, Sb s 18% and Sb p 18%) | C1 (Sb p 46% and O p 24%) | 0.0007, 0.0541, 0.0031 | 0.0005 | 0.0428 | 0.0024 | weak |
| 3.089 | V2 (O p 60%, Sb p 17% and Sb s 16%) | C1 (Sb p 46% and O p 24%) | 0.0008, 0.0030, 0.0004 | 0.0007 | 0.0024 | 0.0004 | weak |
| 3.131 | V1 (O p 59%, Sb s 18% and Sb p 18%) | C2 (Sb p 53%, O p 22% and O s 10%) | 0.0979, 0.0020, 0.0902 | 0.0804 | 0.0016 | 0.0741 | allowed |
| 3.210 | V2 (O p 60%, Sb p 17% and Sb s 16%) | C2 (Sb p 53%, O p 22% and O s 10%) | 0.0244, 0.0120, 0.0002 | 0.0205 | 0.0101 | 0.0002 | weak |
| 3.217 | V1 (O p 59%, Sb s 18% and Sb p 18%) | C3 (Sb p 50% and O p 26%) | 0.0035, 0.0261, 0.0180 | 0.0030 | 0.0220 | 0.0152 | weak |
| 3.284 | V3 (O p 59%, Sb p 19% and Sb s 17%) | C1 (Sb p 46% and O p 24%) | 0.0007, 0.0119, 0.0014 | 0.0006 | 0.0102 | 0.0012 | weak |
| 3.297 | V2 (O p 60%, Sb p 17% and Sb s 16%) | C3 (Sb p 50% and O p 26%) | 0.0287, 0.0001, 0.0869 | 0.0248 | 0.0001 | 0.0752 | allowed |
| 3.302 | V1 (O p 59%, Sb s 18% and Sb p 18%) | C4 (Sb p 50% and O p 21%) | 0.0101, 0.0046, 0.0073 | 0.0087 | 0.0040 | 0.0063 | weak |
| 3.365 | V4 (O p 62%, Sb p 17% and Sb s 16%) | C1 (Sb p 46% and O p 24%) | 0.0088, 0.0063, 0.0067 | 0.0078 | 0.0056 | 0.0059 | weak |
| 3.381 | V2 (O p 60%, Sb p 17% and Sb s 16%) | C4 (Sb p 50% and O p 21%) | 0.0005, 0.0005, 0.0023 | 0.0004 | 0.0004 | 0.0020 | weak |
| 3.401 | V5 (O p 61%, Sb p 17% and Sb s 15%) | C1 (Sb p 46% and O p 24%) | 0.0670, 0.0055, 0.0065 | 0.0598 | 0.0049 | 0.0058 | allowed |
| 3.405 | V3 (O p 59%, Sb p 19% and Sb s 17%) | C2 (Sb p 53%, O p 22% and O s 10%) | 0.0337, 0.0085, 0.0030 | 0.0301 | 0.0076 | 0.0027 | weak |

The lowest transition, at (0.5, 0, 0), goes from O p 62%, Sb p 17% and Sb s 15% to Sb p 46%, O p 23% and Sb s 10%. It is weak, with f = 0.020 along x. The lowest allowed one at the points listed lies 0.168 eV higher, at (0.5, 0, 0).

#### The spectrum

These are rows of VASP's imaginary part, every 0.1 eV and then every 0.5, on the 4×3×1 mesh, from just under the gap, before any shift.

```
  frequency dependent IMAGINARY DIELECTRIC FUNCTION (independent particle, no local field effects) density-density
     E(ev)      X         Y         Z
    2.600000    0.000010    0.000006    0.000009
    2.700000    0.000772    0.000444    0.000733
    2.800000    0.009480    0.005832    0.008359
    2.900000    0.038952    0.030345    0.023815
    3.000000    0.099994    0.078186    0.070641
    3.100000    0.186264    0.131436    0.321477
    3.200000    0.330726    0.283946    0.593038
    3.300000    0.405397    0.296073    0.618157
    3.400000    0.663527    0.495687    0.927865
    3.500000    1.208069    0.907696    1.383372
    3.600000    2.015947    1.289921    1.840545
    3.700000    2.846433    1.806265    2.206171
    3.800000    3.183478    2.488138    2.782088
    3.900000    3.242708    2.815840    3.794669
    4.000000    3.320400    2.835526    4.349628
    4.100000    3.326708    2.931055    4.384508
    4.200000    3.617720    3.420976    4.630141
    4.300000    4.114701    3.695382    4.241652
    4.400000    4.743007    3.810168    4.455758
    4.500000    4.875203    4.152620    5.135239
    4.600000    4.634063    4.404685    5.345947
    4.700000    4.899157    4.703628    5.164471
    4.800000    5.298735    4.645116    5.064494
    4.900000    5.108723    4.716595    5.353056
    5.000000    5.248253    4.919988    5.254229
    5.100000    5.517881    5.162272    5.207493
    5.200000    5.472751    5.343306    5.513946
    5.300000    5.481492    5.433309    5.557543
    5.400000    5.694493    5.586618    5.559135
    5.500000    5.692947    5.849339    5.641223
    5.600000    5.486726    5.992336    5.534247
    5.700000    5.442944    5.982292    5.458496
    5.800000    5.489095    5.853894    5.452868
    5.900000    5.196211    5.759500    5.534220
    6.000000    5.006721    5.601518    5.475798
    6.100000    5.258585    5.526436    5.409532
    6.200000    5.304867    5.526002    5.157823
    6.300000    5.088270    5.328191    5.114379
    6.400000    4.951972    5.099066    5.045139
    6.500000    4.831379    4.976563    4.987983
    6.600000    4.710483    4.943453    4.885974
    6.700000    4.524331    4.927905    4.712059
    6.800000    4.504223    4.853468    4.807743
    6.900000    4.483762    4.760335    4.797389
    7.000000    4.440050    4.646747    4.766254
    7.100000    4.430564    4.412086    4.675243
    7.200000    4.476418    4.233092    4.652994
    7.300000    4.448791    4.237388    4.494651
    7.400000    4.476994    4.388263    4.252123
    7.500000    4.319370    4.207761    4.161445
    7.600000    4.120762    4.009428    4.117842
    7.700000    4.133564    4.095594    4.026955
    7.800000    4.001117    4.136474    3.856191
    7.900000    3.968718    4.104396    3.682215
    8.000000    3.871685    3.960125    3.598624
    8.100000    3.662589    3.840621    3.630374
    8.200000    3.743356    3.849195    3.668868
    8.300000    3.960930    3.842970    3.513161
    8.400000    3.994216    3.654800    3.463306
    8.500000    3.873327    3.600426    3.428246
    8.600000    3.764958    3.686775    3.322787
    8.700000    3.630709    3.545759    3.219580
    8.800000    3.496853    3.389829    3.256157
    8.900000    3.359789    3.343386    3.178211
    9.000000    3.173136    3.202347    3.100795
    9.100000    3.108186    2.991954    2.982621
    9.200000    3.150350    2.974158    2.911838
    9.300000    3.174405    2.980927    2.832720
    9.400000    2.922180    2.821352    2.795802
    9.500000    2.719638    2.627544    2.750720
    9.600000    2.650223    2.509234    2.676050
    9.700000    2.583075    2.570897    2.611433
    9.800000    2.477364    2.491958    2.569910
    9.900000    2.367126    2.389180    2.532965
   10.000000    2.270816    2.393364    2.413079
   10.100000    2.237238    2.318010    2.340446
   10.200000    2.219179    2.195667    2.350481
   10.300000    2.217166    2.184425    2.347129
   10.400000    2.128894    2.105885    2.292462
   10.500000    2.050243    2.108184    2.175045
   10.600000    2.065571    2.057955    2.050959
   10.700000    2.053600    2.016728    1.981477
   10.800000    2.018406    2.050982    1.972723
   10.900000    1.983293    1.972988    1.933961
   11.000000    1.970862    1.885817    1.954989
   11.100000    1.929694    1.886270    1.984909
   11.200000    1.946460    1.969463    1.979454
   11.300000    1.913770    1.962627    2.039063
   11.400000    1.934304    1.930593    2.102924
   11.500000    1.905892    1.896770    2.042633
   11.600000    1.866213    1.884201    1.987394
   11.700000    1.835459    1.887216    1.980697
   11.800000    1.780434    1.955857    1.927003
   11.900000    1.826602    1.959543    1.867848
   12.000000    1.831440    1.923009    1.887611
   12.100000    1.833734    1.961303    1.899468
   12.200000    1.895467    1.963539    1.906605
   12.300000    1.874415    1.993388    1.924499
   12.400000    1.821454    1.997058    1.951718
   12.500000    1.851050    1.998027    1.954106
   12.600000    1.864310    2.027336    1.950628
   12.700000    1.850648    2.064365    1.924349
   12.800000    1.896452    2.040645    1.960566
   13.000000    1.897288    1.991566    1.915511
   13.500000    1.947308    1.835241    1.858906
   14.000000    1.689564    1.804318    1.815034
   14.500000    1.665071    1.685336    1.678457
   15.000000    1.617832    1.586423    1.530602
   15.500000    1.429749    1.495955    1.428155
   16.000000    1.343444    1.382972    1.310428
   16.500000    1.193620    1.258961    1.134993
   17.000000    1.069243    1.102077    1.038589
   17.500000    1.018658    1.027311    0.931638
   18.000000    0.905179    0.921053    0.878949
   18.500000    0.826425    0.869187    0.822931
   19.000000    0.746208    0.804248    0.750820
   19.500000    0.715643    0.735965    0.707966
   20.000000    0.660685    0.677179    0.661591
   20.500000    0.642675    0.627008    0.623068
   21.000000    0.581300    0.574690    0.588147
   21.500000    0.545226    0.516449    0.544489
   22.000000    0.493719    0.460845    0.523334
   22.500000    0.468211    0.428045    0.471714
   23.000000    0.420395    0.388481    0.426138
   23.500000    0.380256    0.364334    0.380450
   24.000000    0.335788    0.333753    0.346145
```

Every transition under 30 eV was moved up by the 0.668 eV that brings the gap to HSE06's, with its dipole kept, and ε₁ was found again. That takes the mean static permittivity from 4.63 to 4.30, with principal values from 4.21 to 4.39.

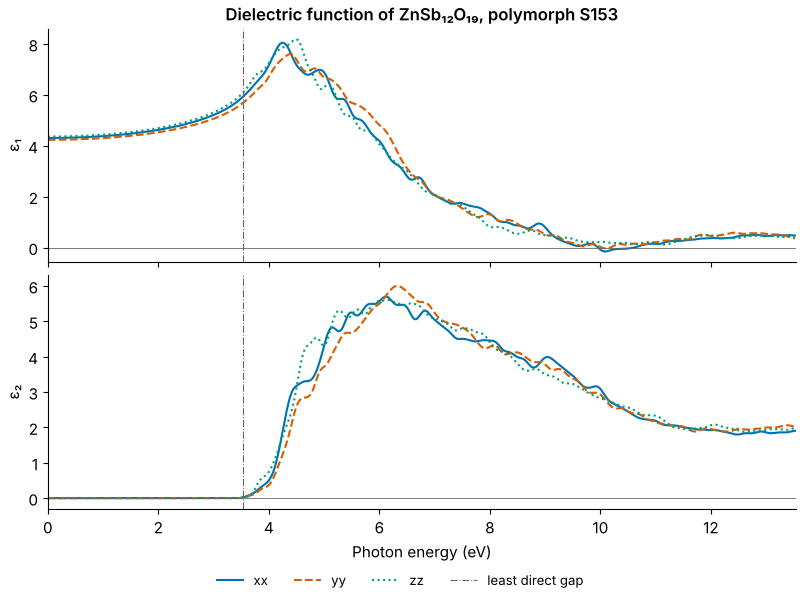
The real (top) and imaginary (bottom) diagonal parts of the dielectric tensor from independent transitions in r²SCAN+rVV10, moved up by 0.67 eV to HSE06's gap, smoothed by 0.05 eV.

The table gives the tensor that results, in the axes above, each value as a mean over 0.02 eV. The complex index is n + ik = √ε, the absorption coefficient is α = 4πk/λ, and the reflectance face on is |(√ε − 1)/(√ε + 1)|². In the table n, k and α are those of the mean of the tensor's diagonal, and R is the mean over its three principal polarisations.

| Energy (eV) | ε₁ xx | ε₁ yy | ε₁ zz | ε₁ xy | ε₁ xz | ε₁ yz | ε₂ xx | ε₂ yy | ε₂ zz | ε₂ xy | ε₂ xz | ε₂ yz | n | k | α (1/µm) | R (%) |
| --- | --- | --- | --- | --- | --- | --- | --- | --- | --- | --- | --- | --- | --- | --- | --- | --- |
| 0.0 | 4.30 | 4.23 | 4.36 | 0.00 | 0.03 | -0.05 | 0.00 | 0.00 | 0.00 | 0.00 | 0.00 | 0.00 | 2.073 | 0.000 | 0.00 | 12.2 |
| 0.5 | 4.32 | 4.25 | 4.38 | 0.00 | 0.03 | -0.05 | 0.00 | 0.00 | 0.00 | 0.00 | 0.00 | 0.00 | 2.078 | 0.000 | 0.00 | 12.3 |
| 1.0 | 4.38 | 4.30 | 4.44 | 0.00 | 0.03 | -0.06 | 0.00 | 0.00 | 0.00 | 0.00 | 0.00 | 0.00 | 2.091 | 0.000 | 0.00 | 12.4 |
| 1.5 | 4.47 | 4.39 | 4.54 | 0.00 | 0.04 | -0.06 | 0.00 | 0.00 | 0.00 | 0.00 | 0.00 | 0.00 | 2.113 | 0.000 | 0.00 | 12.8 |
| 2.0 | 4.62 | 4.53 | 4.69 | 0.01 | 0.04 | -0.06 | 0.00 | 0.00 | 0.00 | 0.00 | 0.00 | 0.00 | 2.148 | 0.000 | 0.00 | 13.3 |
| 2.5 | 4.85 | 4.74 | 4.93 | 0.01 | 0.04 | -0.07 | 0.00 | 0.00 | 0.00 | 0.00 | 0.00 | 0.00 | 2.200 | 0.000 | 0.00 | 14.1 |
| 2.6 | 4.91 | 4.79 | 4.99 | 0.01 | 0.04 | -0.08 | 0.00 | 0.00 | 0.00 | 0.00 | 0.00 | 0.00 | 2.213 | 0.000 | 0.00 | 14.3 |
| 2.7 | 4.97 | 4.85 | 5.06 | 0.01 | 0.04 | -0.08 | 0.00 | 0.00 | 0.00 | 0.00 | 0.00 | 0.00 | 2.228 | 0.000 | 0.00 | 14.5 |
| 2.8 | 5.04 | 4.91 | 5.14 | 0.01 | 0.04 | -0.08 | 0.00 | 0.00 | 0.00 | 0.00 | 0.00 | 0.00 | 2.243 | 0.000 | 0.00 | 14.7 |
| 2.9 | 5.12 | 4.98 | 5.22 | 0.02 | 0.04 | -0.08 | 0.00 | 0.00 | 0.00 | 0.00 | 0.00 | 0.00 | 2.260 | 0.000 | 0.00 | 14.9 |
| 3.0 | 5.21 | 5.06 | 5.31 | 0.02 | 0.04 | -0.09 | 0.00 | 0.00 | 0.00 | 0.00 | 0.00 | 0.00 | 2.279 | 0.000 | 0.00 | 15.2 |
| 3.1 | 5.30 | 5.15 | 5.41 | 0.02 | 0.04 | -0.09 | 0.00 | 0.00 | 0.00 | 0.00 | 0.00 | 0.00 | 2.299 | 0.000 | 0.00 | 15.5 |
| 3.2 | 5.41 | 5.24 | 5.53 | 0.02 | 0.04 | -0.09 | 0.00 | 0.00 | 0.00 | 0.00 | 0.00 | 0.00 | 2.322 | 0.000 | 0.00 | 15.8 |
| 3.3 | 5.54 | 5.35 | 5.66 | 0.03 | 0.05 | -0.10 | 0.00 | 0.00 | 0.00 | 0.00 | 0.00 | 0.00 | 2.348 | 0.000 | 0.00 | 16.2 |
| 3.4 | 5.68 | 5.48 | 5.82 | 0.04 | 0.05 | -0.10 | 0.00 | 0.00 | 0.00 | 0.00 | 0.00 | 0.00 | 2.379 | 0.000 | 0.00 | 16.7 |
| 3.5 | 5.86 | 5.63 | 6.01 | 0.05 | 0.05 | -0.10 | 0.00 | 0.00 | 0.00 | 0.00 | 0.00 | 0.00 | 2.415 | 0.000 | 0.00 | 17.2 |
| 3.6 | 6.07 | 5.81 | 6.24 | 0.06 | 0.03 | -0.11 | 0.05 | 0.05 | 0.03 | 0.01 | 0.03 | 0.02 | 2.458 | 0.009 | 0.32 | 17.8 |
| 3.7 | 6.30 | 5.99 | 6.59 | 0.08 | -0.02 | -0.14 | 0.12 | 0.08 | 0.11 | 0.03 | 0.01 | 0.04 | 2.508 | 0.021 | 0.77 | 18.5 |
| 3.8 | 6.56 | 6.24 | 6.88 | 0.10 | 0.01 | -0.17 | 0.23 | 0.17 | 0.43 | 0.08 | -0.08 | 0.03 | 2.562 | 0.055 | 2.11 | 19.2 |
| 3.9 | 6.78 | 6.40 | 6.93 | 0.04 | 0.10 | -0.16 | 0.36 | 0.30 | 0.61 | 0.14 | -0.03 | 0.02 | 2.590 | 0.082 | 3.23 | 19.7 |
| 4.0 | 7.15 | 6.70 | 7.25 | 0.00 | 0.03 | -0.19 | 0.47 | 0.33 | 0.71 | 0.12 | 0.01 | 0.08 | 2.654 | 0.095 | 3.85 | 20.5 |
| 4.1 | 7.63 | 7.09 | 7.58 | -0.03 | -0.02 | -0.31 | 0.79 | 0.62 | 1.05 | 0.13 | -0.05 | 0.08 | 2.731 | 0.150 | 6.24 | 21.6 |
| 4.2 | 8.05 | 7.33 | 7.83 | -0.09 | -0.01 | -0.42 | 1.47 | 1.03 | 1.52 | 0.12 | -0.16 | -0.02 | 2.792 | 0.239 | 10.19 | 22.6 |
| 4.3 | 8.04 | 7.51 | 7.89 | -0.16 | 0.12 | -0.42 | 2.31 | 1.44 | 1.98 | 0.04 | -0.28 | -0.16 | 2.816 | 0.339 | 14.77 | 23.2 |
| 4.4 | 7.62 | 7.65 | 8.04 | -0.05 | 0.39 | -0.42 | 3.01 | 2.00 | 2.36 | -0.10 | -0.19 | -0.20 | 2.822 | 0.436 | 19.42 | 23.7 |
| 4.5 | 7.13 | 7.40 | 8.26 | 0.06 | 0.42 | -0.41 | 3.18 | 2.66 | 3.07 | -0.04 | 0.13 | -0.40 | 2.807 | 0.529 | 24.12 | 24.0 |
| 4.6 | 6.93 | 6.99 | 7.88 | 0.15 | 0.12 | -0.30 | 3.29 | 2.85 | 4.06 | 0.07 | 0.28 | -0.44 | 2.765 | 0.615 | 28.66 | 23.9 |
| 4.7 | 6.74 | 6.88 | 7.11 | 0.00 | -0.04 | -0.17 | 3.30 | 2.84 | 4.32 | 0.28 | -0.01 | -0.60 | 2.706 | 0.644 | 30.67 | 23.5 |
| 4.8 | 6.88 | 7.06 | 6.83 | -0.21 | 0.21 | 0.05 | 3.38 | 3.02 | 4.46 | 0.18 | -0.18 | -0.46 | 2.714 | 0.667 | 32.44 | 23.9 |
| 4.9 | 7.00 | 6.97 | 6.24 | -0.24 | 0.52 | 0.03 | 3.73 | 3.57 | 4.57 | -0.01 | -0.01 | -0.38 | 2.697 | 0.734 | 36.44 | 24.2 |
| 5.0 | 6.94 | 6.63 | 6.25 | -0.03 | 0.46 | 0.01 | 4.32 | 3.70 | 4.19 | -0.10 | 0.44 | -0.34 | 2.680 | 0.759 | 38.44 | 24.0 |
| 5.1 | 6.43 | 6.66 | 6.51 | -0.01 | 0.04 | -0.01 | 4.85 | 3.91 | 4.70 | 0.11 | 0.57 | -0.40 | 2.689 | 0.834 | 43.12 | 24.8 |
| 5.2 | 5.85 | 6.47 | 6.07 | -0.16 | -0.22 | 0.08 | 4.79 | 4.23 | 5.23 | 0.14 | 0.30 | -0.44 | 2.635 | 0.902 | 47.51 | 24.9 |
| 5.3 | 5.84 | 6.27 | 5.43 | -0.30 | -0.16 | 0.10 | 4.67 | 4.53 | 5.35 | 0.03 | 0.02 | -0.45 | 2.593 | 0.935 | 50.24 | 24.8 |
| 5.4 | 5.81 | 5.85 | 5.14 | -0.31 | 0.06 | 0.31 | 5.09 | 4.71 | 5.07 | -0.13 | 0.01 | -0.56 | 2.557 | 0.969 | 53.05 | 24.8 |
| 5.5 | 5.22 | 5.68 | 5.19 | -0.26 | -0.04 | 0.57 | 5.30 | 4.64 | 5.17 | -0.36 | 0.07 | -0.29 | 2.522 | 0.999 | 55.67 | 24.8 |
| 5.6 | 5.05 | 5.61 | 4.81 | 0.11 | 0.10 | 0.48 | 5.11 | 4.78 | 5.40 | -0.47 | -0.12 | 0.04 | 2.491 | 1.023 | 58.08 | 24.8 |
| 5.7 | 4.99 | 5.50 | 4.55 | 0.30 | 0.26 | 0.22 | 5.31 | 4.98 | 5.17 | -0.21 | 0.04 | 0.16 | 2.470 | 1.043 | 60.26 | 24.8 |
| 5.8 | 4.65 | 5.31 | 4.66 | 0.24 | 0.26 | -0.01 | 5.52 | 5.20 | 5.27 | -0.05 | 0.10 | 0.08 | 2.459 | 1.084 | 63.70 | 25.2 |
| 5.9 | 4.36 | 5.05 | 4.37 | 0.28 | 0.36 | -0.05 | 5.47 | 5.40 | 5.56 | -0.04 | 0.20 | -0.13 | 2.423 | 1.130 | 67.59 | 25.5 |
| 6.0 | 4.21 | 4.80 | 4.04 | 0.32 | 0.29 | 0.03 | 5.55 | 5.47 | 5.56 | 0.21 | 0.46 | -0.24 | 2.386 | 1.158 | 70.44 | 25.5 |
| 6.1 | 3.88 | 4.65 | 3.84 | 0.05 | 0.07 | 0.22 | 5.74 | 5.68 | 5.60 | 0.34 | 0.45 | -0.28 | 2.360 | 1.202 | 74.33 | 25.9 |
| 6.2 | 3.44 | 4.30 | 3.53 | -0.12 | 0.05 | 0.31 | 5.63 | 5.89 | 5.59 | 0.12 | 0.49 | -0.06 | 2.300 | 1.240 | 77.90 | 26.0 |
| 6.3 | 3.28 | 3.88 | 3.33 | 0.09 | -0.17 | 0.13 | 5.44 | 6.02 | 5.53 | 0.04 | 0.47 | 0.06 | 2.253 | 1.257 | 80.29 | 25.9 |
| 6.4 | 3.13 | 3.43 | 3.14 | 0.09 | -0.16 | 0.04 | 5.48 | 5.97 | 5.47 | 0.24 | 0.32 | -0.07 | 2.206 | 1.278 | 82.89 | 25.9 |
| 6.5 | 2.78 | 3.11 | 3.03 | -0.04 | -0.17 | 0.08 | 5.44 | 5.83 | 5.47 | 0.29 | 0.41 | -0.07 | 2.156 | 1.294 | 85.26 | 25.9 |
| 6.6 | 2.62 | 2.85 | 2.77 | -0.13 | -0.37 | 0.04 | 5.07 | 5.69 | 5.53 | 0.32 | 0.35 | -0.11 | 2.101 | 1.292 | 86.44 | 25.6 |
| 6.7 | 2.82 | 2.70 | 2.53 | -0.29 | -0.35 | 0.07 | 5.07 | 5.54 | 5.45 | 0.28 | 0.12 | -0.18 | 2.082 | 1.286 | 87.30 | 25.4 |
| 6.8 | 2.60 | 2.53 | 2.24 | -0.39 | -0.24 | 0.13 | 5.34 | 5.56 | 5.35 | 0.17 | 0.11 | -0.20 | 2.050 | 1.321 | 91.02 | 25.9 |
| 6.9 | 2.20 | 2.22 | 2.16 | -0.47 | -0.22 | 0.17 | 5.23 | 5.48 | 5.10 | 0.00 | 0.12 | -0.17 | 1.988 | 1.326 | 92.72 | 25.7 |
| 7.0 | 2.06 | 2.01 | 2.10 | -0.38 | -0.24 | 0.22 | 5.03 | 5.22 | 5.11 | -0.21 | 0.13 | -0.17 | 1.946 | 1.315 | 93.32 | 25.3 |
| 7.1 | 1.93 | 1.96 | 1.94 | -0.24 | -0.24 | 0.24 | 4.91 | 5.06 | 5.02 | -0.22 | 0.09 | -0.12 | 1.911 | 1.307 | 94.08 | 25.0 |
| 7.2 | 1.83 | 1.92 | 1.84 | -0.18 | -0.22 | 0.21 | 4.79 | 4.97 | 4.97 | -0.24 | 0.13 | -0.10 | 1.886 | 1.301 | 94.94 | 24.8 |
| 7.3 | 1.71 | 1.82 | 1.67 | -0.12 | -0.32 | 0.26 | 4.66 | 4.94 | 4.82 | -0.25 | 0.12 | -0.13 | 1.850 | 1.299 | 96.12 | 24.6 |
| 7.4 | 1.75 | 1.70 | 1.75 | -0.04 | -0.36 | 0.30 | 4.48 | 4.91 | 4.72 | -0.25 | 0.04 | -0.09 | 1.836 | 1.281 | 96.07 | 24.2 |
| 7.5 | 1.75 | 1.53 | 1.64 | -0.01 | -0.34 | 0.36 | 4.52 | 4.83 | 4.82 | -0.22 | -0.07 | 0.00 | 1.822 | 1.295 | 98.47 | 24.5 |
| 7.6 | 1.66 | 1.39 | 1.47 | 0.08 | -0.28 | 0.24 | 4.48 | 4.73 | 4.80 | -0.25 | -0.09 | 0.08 | 1.791 | 1.304 | 100.44 | 24.6 |
| 7.7 | 1.61 | 1.22 | 1.30 | 0.19 | -0.28 | 0.26 | 4.43 | 4.58 | 4.73 | -0.11 | -0.14 | -0.03 | 1.756 | 1.305 | 101.83 | 24.6 |
| 7.8 | 1.58 | 1.19 | 1.20 | 0.10 | -0.21 | 0.38 | 4.44 | 4.34 | 4.67 | 0.02 | -0.20 | 0.05 | 1.732 | 1.294 | 102.29 | 24.3 |
| 7.9 | 1.46 | 1.27 | 0.98 | 0.02 | -0.09 | 0.31 | 4.48 | 4.22 | 4.64 | 0.03 | -0.16 | 0.22 | 1.710 | 1.300 | 104.07 | 24.3 |
| 8.0 | 1.34 | 1.34 | 0.79 | -0.03 | -0.14 | 0.19 | 4.45 | 4.28 | 4.40 | 0.04 | -0.08 | 0.21 | 1.686 | 1.297 | 105.18 | 24.3 |
| 8.1 | 1.14 | 1.14 | 0.81 | -0.12 | -0.15 | 0.18 | 4.45 | 4.36 | 4.19 | -0.01 | -0.14 | 0.20 | 1.656 | 1.308 | 107.41 | 24.5 |
| 8.2 | 0.98 | 0.99 | 0.80 | -0.10 | -0.12 | 0.13 | 4.24 | 4.13 | 4.16 | -0.11 | -0.12 | 0.24 | 1.612 | 1.295 | 107.59 | 24.2 |
| 8.3 | 1.02 | 1.11 | 0.71 | -0.03 | -0.17 | 0.05 | 4.13 | 4.05 | 4.11 | -0.14 | -0.19 | 0.21 | 1.605 | 1.277 | 107.40 | 23.8 |
| 8.4 | 0.90 | 1.06 | 0.58 | 0.01 | -0.01 | 0.04 | 4.11 | 4.11 | 3.98 | -0.11 | -0.23 | 0.17 | 1.581 | 1.286 | 109.51 | 24.0 |
| 8.5 | 0.87 | 0.94 | 0.53 | 0.02 | -0.02 | 0.02 | 3.97 | 4.13 | 3.80 | -0.10 | -0.07 | 0.15 | 1.553 | 1.277 | 110.03 | 23.8 |
| 8.6 | 0.82 | 0.77 | 0.58 | 0.04 | -0.11 | 0.01 | 3.96 | 4.05 | 3.63 | -0.07 | -0.13 | 0.14 | 1.528 | 1.269 | 110.65 | 23.6 |
| 8.7 | 0.72 | 0.70 | 0.67 | -0.01 | -0.05 | -0.05 | 3.79 | 3.92 | 3.59 | -0.05 | -0.19 | 0.09 | 1.504 | 1.251 | 110.34 | 23.2 |
| 8.8 | 0.87 | 0.71 | 0.67 | -0.03 | -0.02 | 0.01 | 3.65 | 3.83 | 3.66 | -0.09 | -0.16 | 0.02 | 1.507 | 1.233 | 109.96 | 22.8 |
| 8.9 | 0.98 | 0.66 | 0.50 | -0.02 | 0.01 | 0.05 | 3.81 | 3.86 | 3.63 | -0.13 | -0.13 | 0.05 | 1.507 | 1.249 | 112.66 | 23.2 |
| 9.0 | 0.81 | 0.49 | 0.49 | 0.06 | -0.03 | 0.08 | 4.00 | 3.80 | 3.49 | -0.15 | -0.11 | 0.05 | 1.484 | 1.267 | 115.58 | 23.7 |
| 9.1 | 0.54 | 0.47 | 0.48 | 0.11 | -0.02 | 0.07 | 3.97 | 3.61 | 3.46 | -0.07 | -0.17 | 0.12 | 1.451 | 1.269 | 117.08 | 23.8 |
| 9.2 | 0.37 | 0.51 | 0.39 | 0.06 | 0.03 | 0.00 | 3.84 | 3.64 | 3.41 | 0.01 | -0.17 | 0.11 | 1.428 | 1.271 | 118.51 | 23.9 |
| 9.3 | 0.26 | 0.32 | 0.35 | -0.06 | 0.08 | -0.03 | 3.71 | 3.65 | 3.27 | -0.03 | -0.12 | 0.05 | 1.391 | 1.274 | 120.06 | 24.2 |
| 9.4 | 0.18 | 0.21 | 0.42 | -0.01 | 0.02 | 0.02 | 3.58 | 3.48 | 3.24 | -0.14 | -0.06 | -0.01 | 1.363 | 1.259 | 119.98 | 23.9 |
| 9.5 | 0.11 | 0.19 | 0.32 | 0.03 | -0.03 | 0.09 | 3.47 | 3.38 | 3.24 | -0.11 | -0.14 | 0.02 | 1.338 | 1.257 | 121.07 | 24.0 |
| 9.6 | 0.04 | 0.11 | 0.26 | 0.06 | 0.05 | 0.08 | 3.30 | 3.32 | 3.15 | -0.13 | -0.19 | 0.07 | 1.303 | 1.249 | 121.52 | 24.0 |
| 9.7 | 0.09 | 0.02 | 0.21 | 0.09 | 0.10 | 0.07 | 3.14 | 3.12 | 3.06 | -0.09 | -0.15 | 0.05 | 1.268 | 1.225 | 120.45 | 23.7 |
| 9.8 | 0.16 | 0.11 | 0.21 | 0.09 | 0.13 | 0.13 | 3.11 | 2.96 | 2.95 | -0.09 | -0.11 | 0.07 | 1.260 | 1.194 | 118.60 | 22.9 |
| 9.9 | 0.13 | 0.14 | 0.21 | 0.12 | 0.11 | 0.08 | 3.18 | 2.99 | 2.89 | -0.07 | -0.07 | 0.15 | 1.262 | 1.197 | 120.06 | 22.9 |
| 10.0 | -0.11 | 0.01 | 0.22 | 0.12 | 0.09 | 0.03 | 3.12 | 2.95 | 2.81 | -0.02 | -0.07 | 0.14 | 1.225 | 1.208 | 122.39 | 23.5 |
| 10.1 | -0.17 | -0.05 | 0.22 | 0.07 | 0.11 | 0.01 | 2.84 | 2.75 | 2.79 | 0.00 | -0.09 | 0.12 | 1.182 | 1.183 | 121.07 | 23.3 |
| 10.2 | -0.09 | 0.01 | 0.18 | 0.03 | 0.17 | 0.00 | 2.69 | 2.58 | 2.72 | -0.04 | -0.05 | 0.09 | 1.161 | 1.147 | 118.61 | 22.5 |
| 10.3 | -0.05 | 0.15 | 0.18 | 0.09 | 0.11 | 0.04 | 2.62 | 2.52 | 2.65 | -0.08 | 0.02 | 0.05 | 1.160 | 1.120 | 116.87 | 21.6 |
| 10.4 | -0.05 | 0.13 | 0.18 | 0.11 | 0.08 | 0.08 | 2.54 | 2.56 | 2.59 | -0.02 | -0.03 | 0.11 | 1.152 | 1.114 | 117.43 | 21.6 |
| 10.5 | -0.04 | 0.10 | 0.19 | 0.08 | 0.13 | 0.05 | 2.44 | 2.45 | 2.56 | -0.01 | -0.03 | 0.16 | 1.133 | 1.096 | 116.66 | 21.3 |
| 10.6 | -0.01 | 0.16 | 0.13 | 0.11 | 0.14 | -0.01 | 2.35 | 2.39 | 2.51 | -0.03 | 0.02 | 0.16 | 1.120 | 1.079 | 115.87 | 20.9 |
| 10.7 | 0.06 | 0.14 | 0.14 | 0.11 | 0.10 | -0.03 | 2.26 | 2.39 | 2.38 | 0.02 | 0.05 | 0.13 | 1.109 | 1.056 | 114.53 | 20.3 |
| 10.8 | 0.12 | 0.10 | 0.21 | 0.09 | 0.05 | -0.02 | 2.23 | 2.28 | 2.34 | 0.02 | 0.03 | 0.11 | 1.103 | 1.034 | 113.23 | 19.7 |
| 10.9 | 0.15 | 0.18 | 0.22 | 0.08 | 0.05 | -0.02 | 2.21 | 2.19 | 2.35 | 0.05 | -0.01 | 0.14 | 1.105 | 1.019 | 112.54 | 19.2 |
| 11.0 | 0.14 | 0.20 | 0.18 | 0.06 | 0.08 | -0.08 | 2.20 | 2.15 | 2.34 | 0.05 | -0.02 | 0.13 | 1.097 | 1.016 | 113.25 | 19.2 |
| 11.1 | 0.14 | 0.26 | 0.12 | 0.03 | 0.10 | -0.08 | 2.09 | 2.09 | 2.26 | 0.05 | 0.01 | 0.06 | 1.079 | 0.996 | 112.02 | 18.8 |
| 11.2 | 0.23 | 0.28 | 0.11 | 0.01 | 0.09 | -0.04 | 2.06 | 2.11 | 2.13 | 0.02 | 0.01 | 0.06 | 1.076 | 0.976 | 110.75 | 18.2 |
| 11.3 | 0.26 | 0.28 | 0.18 | 0.04 | 0.10 | -0.05 | 2.06 | 2.03 | 2.02 | 0.01 | 0.01 | 0.08 | 1.070 | 0.952 | 109.08 | 17.6 |
| 11.4 | 0.26 | 0.35 | 0.27 | 0.03 | 0.10 | -0.05 | 2.05 | 2.03 | 1.98 | 0.04 | 0.04 | 0.05 | 1.080 | 0.934 | 107.96 | 17.0 |
| 11.5 | 0.27 | 0.32 | 0.31 | 0.01 | 0.08 | -0.03 | 2.00 | 2.04 | 1.96 | 0.02 | 0.05 | 0.07 | 1.077 | 0.929 | 108.23 | 16.8 |
| 11.6 | 0.31 | 0.32 | 0.39 | 0.02 | 0.06 | -0.04 | 1.98 | 1.93 | 1.93 | 0.00 | 0.04 | 0.09 | 1.076 | 0.906 | 106.47 | 16.1 |
| 11.7 | 0.30 | 0.41 | 0.45 | 0.04 | 0.07 | -0.07 | 1.95 | 1.87 | 1.97 | 0.00 | 0.02 | 0.10 | 1.086 | 0.889 | 105.47 | 15.6 |
| 11.8 | 0.36 | 0.51 | 0.45 | 0.01 | 0.11 | -0.09 | 1.94 | 1.91 | 1.99 | 0.00 | 0.03 | 0.06 | 1.104 | 0.881 | 105.37 | 15.2 |
| 11.9 | 0.35 | 0.49 | 0.49 | 0.04 | 0.09 | -0.05 | 1.94 | 1.98 | 1.99 | -0.03 | 0.07 | 0.05 | 1.109 | 0.888 | 107.10 | 15.3 |
| 12.0 | 0.38 | 0.45 | 0.50 | 0.09 | 0.09 | -0.07 | 1.92 | 1.96 | 2.07 | 0.00 | 0.06 | 0.10 | 1.113 | 0.891 | 108.36 | 15.4 |
| 12.1 | 0.37 | 0.46 | 0.40 | 0.07 | 0.09 | -0.12 | 1.93 | 1.91 | 2.09 | 0.05 | 0.08 | 0.06 | 1.101 | 0.897 | 110.00 | 15.7 |
| 12.2 | 0.35 | 0.50 | 0.37 | 0.04 | 0.09 | -0.11 | 1.89 | 1.89 | 2.02 | 0.06 | 0.08 | 0.02 | 1.091 | 0.886 | 109.50 | 15.4 |
| 12.3 | 0.38 | 0.53 | 0.38 | 0.00 | 0.09 | -0.09 | 1.86 | 1.88 | 1.98 | 0.06 | 0.11 | 0.01 | 1.091 | 0.873 | 108.87 | 15.1 |
| 12.4 | 0.38 | 0.59 | 0.37 | -0.01 | 0.06 | -0.08 | 1.82 | 1.91 | 1.97 | 0.03 | 0.12 | 0.01 | 1.095 | 0.866 | 108.87 | 14.9 |
| 12.5 | 0.46 | 0.57 | 0.36 | 0.00 | 0.05 | -0.10 | 1.79 | 1.97 | 1.91 | 0.01 | 0.12 | 0.00 | 1.098 | 0.861 | 109.13 | 14.7 |
| 12.6 | 0.48 | 0.53 | 0.42 | 0.00 | 0.05 | -0.07 | 1.84 | 1.94 | 1.86 | 0.01 | 0.12 | -0.03 | 1.099 | 0.856 | 109.33 | 14.5 |
| 12.7 | 0.47 | 0.57 | 0.46 | 0.01 | 0.04 | -0.05 | 1.83 | 1.93 | 1.90 | 0.00 | 0.14 | 0.00 | 1.108 | 0.852 | 109.72 | 14.3 |
| 12.8 | 0.51 | 0.56 | 0.45 | 0.00 | 0.01 | -0.07 | 1.85 | 1.96 | 1.90 | 0.00 | 0.15 | -0.01 | 1.112 | 0.854 | 110.85 | 14.3 |
| 12.9 | 0.48 | 0.56 | 0.48 | 0.01 | -0.02 | -0.05 | 1.90 | 1.97 | 1.91 | -0.03 | 0.13 | -0.02 | 1.118 | 0.862 | 112.66 | 14.5 |
| 13.0 | 0.44 | 0.54 | 0.47 | 0.04 | -0.02 | -0.04 | 1.85 | 2.00 | 1.93 | -0.03 | 0.12 | -0.03 | 1.112 | 0.868 | 114.33 | 14.7 |
| 13.1 | 0.48 | 0.51 | 0.45 | 0.07 | -0.03 | 0.00 | 1.83 | 1.99 | 1.96 | -0.01 | 0.13 | -0.01 | 1.110 | 0.867 | 115.13 | 14.7 |
| 13.2 | 0.49 | 0.52 | 0.43 | 0.08 | -0.05 | -0.02 | 1.86 | 2.00 | 1.95 | 0.02 | 0.12 | 0.02 | 1.112 | 0.871 | 116.51 | 14.8 |
| 13.3 | 0.47 | 0.50 | 0.41 | 0.06 | -0.05 | -0.04 | 1.86 | 2.04 | 1.94 | 0.05 | 0.10 | 0.03 | 1.108 | 0.878 | 118.40 | 15.0 |
| 13.4 | 0.49 | 0.43 | 0.42 | 0.05 | -0.05 | -0.06 | 1.86 | 2.07 | 1.93 | 0.05 | 0.11 | 0.03 | 1.106 | 0.882 | 119.85 | 15.1 |
| 13.5 | 0.47 | 0.36 | 0.41 | 0.06 | -0.07 | -0.07 | 1.91 | 2.02 | 1.98 | 0.07 | 0.09 | 0.02 | 1.102 | 0.894 | 122.33 | 15.5 |
| 14.0 | 0.37 | 0.27 | 0.23 | -0.04 | -0.06 | -0.04 | 1.88 | 1.91 | 1.96 | -0.04 | 0.06 | -0.03 | 1.055 | 0.907 | 128.74 | 16.4 |
| 14.5 | 0.17 | 0.23 | 0.21 | 0.02 | -0.06 | -0.04 | 1.78 | 1.82 | 1.77 | 0.02 | 0.05 | -0.03 | 1.001 | 0.895 | 131.48 | 16.7 |
| 15.0 | 0.21 | 0.15 | 0.12 | 0.04 | -0.08 | -0.01 | 1.71 | 1.68 | 1.71 | -0.01 | -0.01 | -0.04 | 0.967 | 0.880 | 133.79 | 16.7 |
| 15.5 | 0.12 | 0.15 | 0.05 | 0.01 | -0.06 | -0.01 | 1.65 | 1.59 | 1.56 | 0.01 | 0.00 | -0.01 | 0.924 | 0.865 | 135.82 | 17.0 |
| 16.0 | -0.01 | 0.06 | -0.01 | 0.02 | -0.02 | -0.03 | 1.52 | 1.57 | 1.45 | 0.01 | -0.01 | 0.00 | 0.875 | 0.865 | 140.27 | 17.9 |
| 16.5 | 0.00 | 0.01 | -0.01 | -0.02 | -0.03 | -0.01 | 1.40 | 1.42 | 1.30 | 0.01 | -0.01 | -0.03 | 0.827 | 0.830 | 138.73 | 17.8 |
| 17.0 | -0.04 | -0.04 | -0.08 | 0.01 | 0.00 | -0.01 | 1.24 | 1.30 | 1.18 | -0.01 | -0.03 | -0.05 | 0.771 | 0.806 | 138.90 | 18.6 |
| 17.5 | -0.04 | -0.11 | -0.02 | 0.00 | -0.01 | 0.04 | 1.12 | 1.18 | 1.06 | 0.02 | -0.02 | -0.03 | 0.729 | 0.768 | 136.18 | 18.5 |
| 18.0 | 0.00 | -0.05 | -0.02 | 0.03 | -0.02 | 0.01 | 0.99 | 1.06 | 0.98 | 0.02 | -0.01 | -0.04 | 0.704 | 0.719 | 131.18 | 17.7 |
| 18.5 | 0.01 | -0.02 | 0.09 | 0.01 | 0.00 | 0.04 | 0.93 | 0.93 | 0.85 | 0.01 | -0.01 | -0.01 | 0.681 | 0.663 | 124.36 | 16.6 |
| 19.0 | 0.01 | 0.00 | 0.08 | 0.01 | 0.01 | 0.04 | 0.88 | 0.88 | 0.84 | 0.03 | 0.01 | 0.00 | 0.669 | 0.647 | 124.59 | 16.5 |
| 19.5 | 0.06 | 0.04 | 0.08 | 0.01 | -0.02 | 0.01 | 0.77 | 0.80 | 0.77 | 0.03 | 0.00 | 0.02 | 0.652 | 0.602 | 118.88 | 15.7 |
| 20.0 | 0.08 | 0.05 | 0.11 | 0.00 | 0.01 | 0.02 | 0.75 | 0.73 | 0.75 | 0.02 | -0.01 | 0.01 | 0.644 | 0.577 | 117.05 | 15.2 |
| 20.5 | 0.11 | 0.07 | 0.11 | -0.03 | 0.00 | -0.01 | 0.68 | 0.71 | 0.69 | 0.04 | 0.00 | 0.01 | 0.631 | 0.549 | 114.04 | 14.7 |
| 21.0 | 0.14 | 0.10 | 0.15 | -0.01 | -0.01 | 0.00 | 0.64 | 0.65 | 0.63 | 0.01 | -0.01 | 0.00 | 0.626 | 0.512 | 108.98 | 13.9 |
| 21.5 | 0.14 | 0.10 | 0.17 | -0.02 | 0.00 | 0.01 | 0.59 | 0.60 | 0.60 | 0.02 | -0.01 | 0.01 | 0.612 | 0.487 | 106.19 | 13.7 |
| 22.0 | 0.15 | 0.11 | 0.17 | -0.01 | 0.01 | 0.01 | 0.56 | 0.53 | 0.55 | 0.01 | -0.01 | 0.00 | 0.597 | 0.459 | 102.25 | 13.5 |
| 22.5 | 0.17 | 0.13 | 0.19 | -0.02 | 0.00 | -0.01 | 0.50 | 0.49 | 0.53 | -0.02 | 0.00 | 0.01 | 0.591 | 0.429 | 97.93 | 13.1 |
| 23.0 | 0.19 | 0.17 | 0.18 | -0.02 | 0.00 | 0.00 | 0.47 | 0.46 | 0.49 | 0.00 | 0.01 | 0.02 | 0.585 | 0.402 | 93.75 | 12.5 |
| 23.5 | 0.19 | 0.18 | 0.20 | 0.00 | 0.00 | 0.00 | 0.44 | 0.41 | 0.44 | -0.01 | 0.00 | 0.00 | 0.574 | 0.375 | 89.40 | 12.3 |
| 24.0 | 0.20 | 0.21 | 0.20 | 0.00 | 0.01 | 0.00 | 0.40 | 0.38 | 0.39 | -0.01 | 0.00 | 0.01 | 0.569 | 0.342 | 83.31 | 11.7 |
| 24.5 | 0.22 | 0.23 | 0.22 | 0.00 | -0.01 | 0.00 | 0.35 | 0.34 | 0.36 | -0.01 | 0.00 | 0.00 | 0.564 | 0.311 | 77.12 | 11.3 |

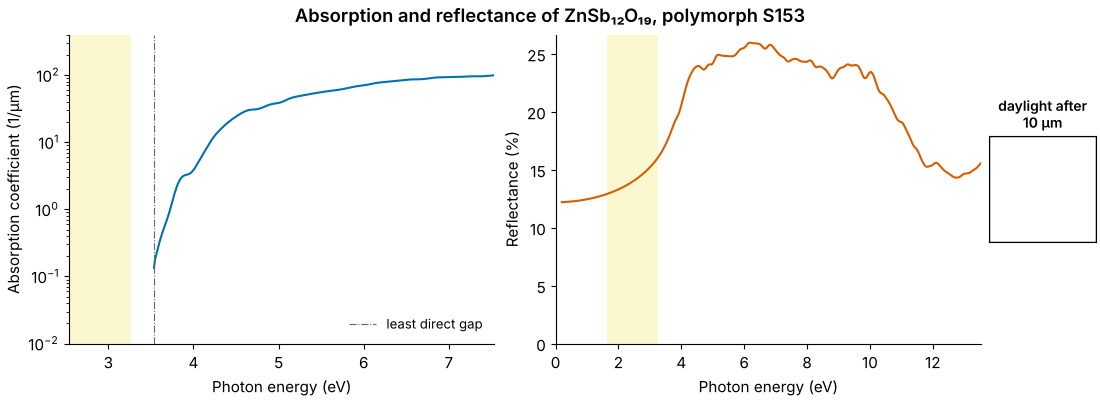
The absorption coefficient of the mean permittivity (left), and the reflectance face on as a mean over polarisations, smoothed by 0.05 eV (middle), moved up by 0.67 eV to HSE06's gap. Yellow marks the visible range. The square is the colour of daylight after 10 µm of the crystal, with no loss to reflection.

Daylight that has passed 10 µm of the crystal has the CIELAB coordinates L* 100, a* 0, b* 0, which is colourless. With no shift it has L* 100, a* -5, b* 9, which is pale yellow-green. Daylight and the eye are the CIE's standards, D65 and the observer of 1931. Excitons, which are left out, absorb below the gap, and so could colour it.

These are the most prominent peaks of the mean ε₂ between bands below 14 eV, after smoothing by 0.1 eV. The shares are those of the transitions within 0.25 eV of each, by the shells on which they start and end.

| Energy (eV) | ε₂ | Largest shares |
| --- | --- | --- |
| 6.22 | 5.67 | O p → Sb p 38% and O p → O p 18% |

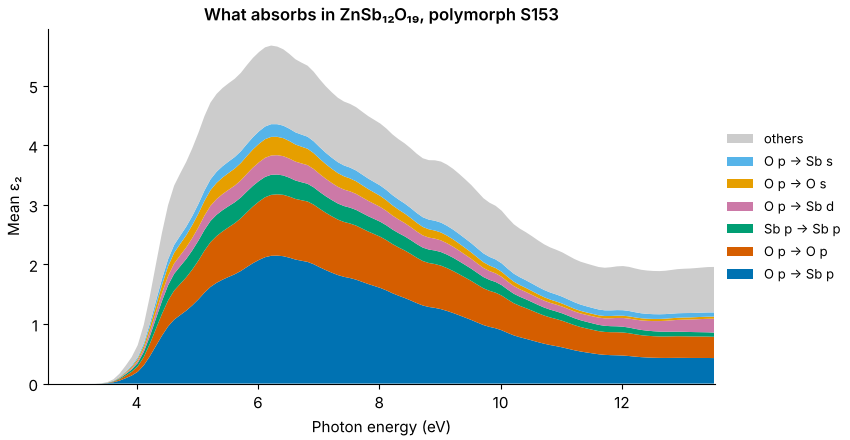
The mean ε₂, moved up by 0.67 eV to HSE06's gap, smoothed by 0.1 eV and split by the shells on which its transitions start and end. The shares are those at the coarser mesh's points, by the states' weights in the atoms' spheres.

#### Energy loss and films

A fast electron loses energy in proportion to −Im(1/ε), which peaks at a plasmon, where ε₁ passes through zero. A peak at which ε₁ stays far from zero comes from transitions between bands, and the main plasmon can lie above the range shown. Local fields, which are left out, move such peaks, and transitions above 30 eV count here only by their static part. The curve is highest near the end of its range, and isn't reliable there, since local fields can damp such a rise strongly and the calculated bands are running out.

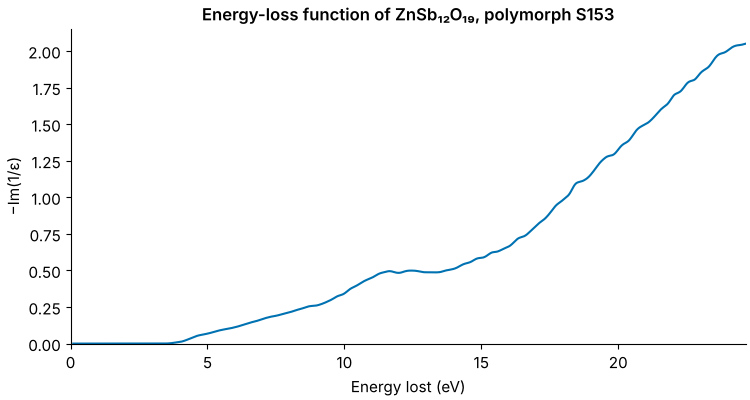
The loss function of the mean permittivity, as fast electrons would see it at small angles, moved up by 0.67 eV to HSE06's gap, smoothed by 0.1 eV.

A free-standing film of thickness d passes the share |(1 − r²) e^(iδ) / (1 − r² e^(2iδ))|² of the light, with r = (√ε − 1)/(√ε + 1) and δ = 2π √ε d/λ. The table gives it in %, for the mean permittivity.

| Wavelength (nm) | 50 nm | 200 nm | 1000 nm |
| --- | --- | --- | --- |
| 193 | 1.1 | 0.0 | 0.0 |
| 248 | 9.5 | 0.0 | 0.0 |
| 355 | 58.4 | 62.6 | 52.1 |
| 405 | 54.8 | 68.3 | 62.6 |
| 486 | 57.0 | 81.4 | 95.3 |
| 589 | 62.6 | 58.5 | 65.6 |
| 656 | 66.2 | 68.2 | 59.0 |
| 1064 | 81.9 | 80.0 | 97.9 |
| 1550 | 90.2 | 61.2 | 69.4 |
| 2500 | 95.9 | 67.7 | 67.3 |

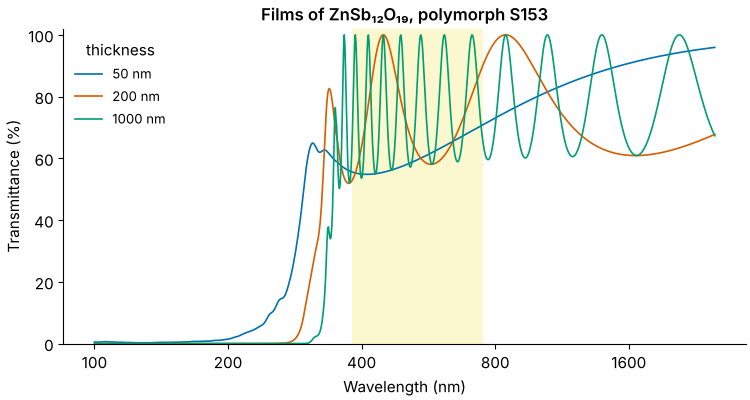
The transmittance of free-standing films of fine grains, with their interference fringes, moved up by 0.67 eV to HSE06's gap. Yellow marks the visible range.

#### Refractive index

Under the gap the principal indices are the roots of the tensor's eigenvalues, and the birefringence is the greatest less the least. The lattice's part, which lowers the index in the infrared, is left out.

| Wavelength (nm) | Least | Middle | Greatest | Mean | Birefringence |
| --- | --- | --- | --- | --- | --- |
| 405 | 2.253 | 2.294 | 2.325 | 2.291 | 0.072 |
| 486 | 2.176 | 2.208 | 2.236 | 2.207 | 0.060 |
| 589 | 2.131 | 2.158 | 2.184 | 2.158 | 0.053 |
| 656 | 2.114 | 2.139 | 2.165 | 2.139 | 0.051 |
| 1064 | 2.074 | 2.096 | 2.120 | 2.097 | 0.046 |
| 1550 | 2.062 | 2.084 | 2.107 | 2.084 | 0.044 |
| 2500 | 2.056 | 2.077 | 2.100 | 2.077 | 0.044 |
| 5000 | 2.053 | 2.074 | 2.096 | 2.074 | 0.043 |

The Abbe number is (n₅₈₉ − 1)/(n₄₈₆ − n₆₅₆) = 1.1576/0.06727 = 17. Infrared phonons and excitons, which are missing, would both lower it.

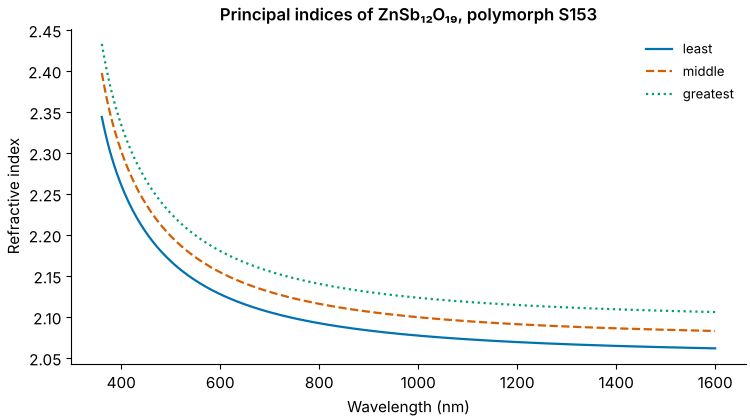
The three principal refractive indices where the crystal doesn't absorb by direct transitions, moved up by 0.67 eV to HSE06's gap. The lattice's part is left out.

Up to 2.65 eV the mean permittivity fits Sellmeier's form n² = 2.2464 + 2.0528 λ²/(λ² − 0.05139), with λ in µm, and misses by 2.4e-04 as a root mean square. From it come the group index, n − λ dn/dλ, and the dispersion of the group velocity, λ³/(2πc²) d²n/dλ². The lattice's part, which turns the dispersion negative in the infrared, is left out.

| Wavelength (nm) | Index | Group index | Dispersion (fs²/mm) |
| --- | --- | --- | --- |
| 486 | 2.207 | 2.537 | 1127 |
| 589 | 2.158 | 2.352 | 730 |
| 656 | 2.140 | 2.287 | 596 |
| 1064 | 2.097 | 2.146 | 291 |
| 1550 | 2.084 | 2.106 | 186 |
| 2500 | 2.078 | 2.086 | 111 |

#### Excitons

The gap is indirect, so this is the exciton between the two band edges, and not the one that light makes directly. The band structure's run gave the edges' curvatures along x, y and z, as inverse masses in units of the free electron's: 0.619, 0.546, 0.084 for holes and 0.777, 1.302, 0.084 for electrons. Their means are 0.416 and 0.721, so the reduced mass is μ = 1/(0.416 + 0.721) = 0.879. With the electronic permittivity ε = 4.30, the hydrogen model binds an exciton by 13.606 eV × μ/ε² = 647 meV, at a radius of 0.529 Å × ε/μ = 2.6 Å. That radius is under 8 Å, the least at which the model is trusted here, so the number only says that the exciton is tightly bound.

#### As a solar absorber

A film of thickness d with a mirror behind it absorbs the share 1 − exp(−2αd) of each energy in the standard spectrum AM1.5G (ASTM G173, 1000 W/m²), which gives its short-circuit current J. Its dark current is taken as the emission of a perfect absorber with its gap of 3.4332 eV, without spin–orbit coupling, at 300 K: J₀ = 2πq (kT)³ (x² + 2x + 2) exp(−x)/(h³c²) = 1.03e-51 mA/cm², with q the electron's charge and x the gap over kT. So a weak edge lowers the current, and isn't allowed to raise the open-circuit voltage, V = kT ln(J/J₀ + 1)/q. The efficiency is the greatest power on the diode's curve, J × V × the fill factor, over the sunlight's. All the sunlight above the gap would give 0.5 mA/cm² and 1.6%, which is Shockley and Queisser's limit. Defects, reflection and transport are left out.

| Thickness (nm) | J (mA/cm²) | Share of the light above the gap (%) | V (V) | Fill factor | Efficiency (%) |
| --- | --- | --- | --- | --- | --- |
| 50 | 0.04 | 8 | 2.952 | 0.950 | 0.1 |
| 100 | 0.07 | 14 | 2.968 | 0.950 | 0.2 |
| 200 | 0.13 | 23 | 2.981 | 0.951 | 0.4 |
| 500 | 0.21 | 39 | 2.995 | 0.951 | 0.6 |
| 1000 | 0.27 | 51 | 3.002 | 0.951 | 0.8 |
| 2000 | 0.33 | 61 | 3.006 | 0.951 | 0.9 |
| 5000 | 0.37 | 68 | 3.009 | 0.951 | 1.1 |

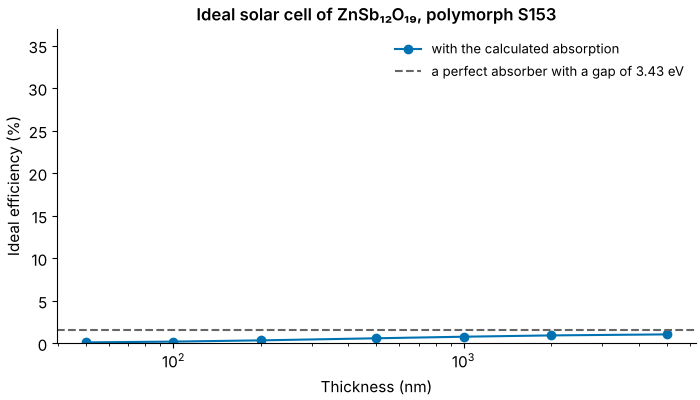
An ideal solar cell's efficiency against the film's thickness, with two passes of the light and a perfect absorber's dark current.

#### Error bars

Each value was found again from the coarser mesh's spectrum, and with the gap raised by its own error bar. Its error bar is the root of the sum of the two changes' squares. That covers the sampling of the Brillouin zone alone, and not along a₃, where both meshes have the same count. The last column has each value with r²SCAN+rVV10's own gap, and so shows how much it hangs on the functional. Neither covers excitons, local fields or the lattice's motion.

|  | Finer mesh | Coarser mesh | Gap raised by its error bar | ± | With no shift |
| --- | --- | --- | --- | --- | --- |
| Mean electronic permittivity after the shift | 4.299 | 4.304 | 4.287 | 0.013 | 4.632 |
| Least principal permittivity | 4.211 | 4.224 | 4.200 | 0.017 | 4.527 |
| Greatest principal permittivity | 4.390 | 4.391 | 4.378 | 0.013 | 4.738 |
| Mean index at 589 nm | 2.1576 | 2.1591 | 2.1536 | 0.0043 | 2.2771 |
| Birefringence at 589 nm without local fields | 0.0531 | 0.0492 | 0.0527 | 0.0039 | 0.0659 |
| Abbe number | 17.2 | 17.1 | 17.4 | 0.2 | 11.4 |
| Energy at which absorption first reaches 1 per µm (eV) | 3.726 | 3.728 | 3.752 | 0.026 | 3.078 |
| Absorption 0.5 eV above the least direct gap (1/µm) | 4.55 | 4.00 | 4.58 | 0.55 | 3.76 |
| Absorption 1 eV above the least direct gap (1/µm) | 25.85 | 26.25 | 26.01 | 0.43 | 21.87 |
| Ideal solar efficiency of a 500 nm film (%) | 0.60 | 0.66 | 0.52 | 0.10 | 3.89 |
| Ideal solar efficiency of a 2 µm film (%) | 0.94 | 1.02 | 0.84 | 0.13 | 5.22 |
| Solar limit of a perfect absorber with the same gap (%) | 1.55 | 1.55 | 1.44 | 0.11 | 7.69 |
| Reflectance at 589 nm (%) | 13.44 | 13.46 | 13.38 | 0.06 | 15.19 |

The error bar of HSE06's gaps is the 0.0269 eV between its two meshes, and covers the mesh alone.

#### Limits

The least gap is 0.10 eV under the least direct one, and absorption between the two, which needs a phonon, is left out.

The shift rests on HSE06. Another hybrid can give another gap, which the error bars don't cover.

The exciton's radius is too small for the hydrogen model, so its binding is only a rough size.

Local fields differ between the axes, so they can change the birefringence by far more than its error bar here. A self-consistent response to a field includes them, and this spectrum doesn't.

Gaussians at a few k-points give the absorption just above the edge as separate bumps, and what they spill under the least direct gap is cut from ε₂ but kept in ε₁. So the onset and any thin film's efficiency are rough.

## Carrier masses of ZnSb12O19 (S153)

The bands are VASP's, in r²SCAN, with a Hubbard U where the polymorph has one.

The values are those of state S153, which stands for the polymorph.

### The bands

The cell, in Å, is the one relaxed in r²SCAN+rVV10, with 64 atoms. Tensors below are in its Cartesian frame, directions in square brackets are the nearest short multiples of its vectors, within 8°, and k-points are fractions of its reciprocal vectors.

```
    7.0624    -0.0117    -0.0046
    0.2411     7.7731    -0.0146
    0.6805     1.2874    20.3719
```

The density was found in r²SCAN without spin–orbit coupling, in VASP, with plane waves to 500 eV on a 4×4×2 mesh. rVV10, which serves the forces, is left out.

VASP printed these iterations, with the energy, its change and the residuals:

```
       N       E                     dE             d eps       ncg     rms          rms(c)
DAV:   1    -0.950804507679E+03   -0.95080E+03   -0.13214E+01 26070   0.274E+01    0.309E+00
DAV:   2    -0.950993438918E+03   -0.18893E+00   -0.25018E+00 29145   0.149E+01    0.174E+00
DAV:   3    -0.951020099251E+03   -0.26660E-01   -0.36121E-01 30000   0.477E+00    0.915E-01
DAV:   4    -0.951027497432E+03   -0.73982E-02   -0.58482E-02 29805   0.185E+00    0.594E-01
DAV:   5    -0.951027333890E+03    0.16354E-03   -0.10924E-02 30000   0.844E-01    0.365E-01
DAV:   6    -0.951026707436E+03    0.62645E-03   -0.41180E-03 25695   0.613E-01    0.712E-02
DAV:   7    -0.951026782608E+03   -0.75172E-04   -0.82844E-04 15780   0.303E-01    0.346E-02
DAV:   8    -0.951026765816E+03    0.16792E-04   -0.16547E-04 12000   0.220E-01    0.191E-02
DAV:   9    -0.951026800948E+03   -0.35132E-04   -0.10614E-04 11775   0.162E-01    0.156E-02
DAV:  10    -0.951026798006E+03    0.29415E-05   -0.77071E-05 11100   0.153E-01
   1 F= -.95102680E+03 E0= -.95102680E+03  d E =-.406123E-13
```

Transport needs the bands' slopes within a few kT of each edge, which a uniform mesh smooths over where a valley is narrow. So the levels were found on a 6×6×2 mesh, and its spacing was then halved, up to three times, wherever a band bends sharply near an edge. That gave 75 distinct k-points, 40 of them on the uniform mesh. 19 valence and 12 conduction bands come within 1.2 eV of the edges, and BoltzTraP2 fitted each by a Fourier series that reaches 86 Å in real space. The density, the levels and the fit took 10282 s on 60 CPUs (AMD EPYC).

These are the levels in eV that VASP returned at those k-points, beginning with the nearest to either edge. V1 is the highest valence level and C1 the lowest conduction level.

| k | V3 | V2 | V1 | C1 | C2 | C3 |
| --- | --- | --- | --- | --- | --- | --- |
| (0.5, 0, 0) | 2.6965 | 2.7359 | 2.8654 | 5.7780 | 6.1111 | 6.3798 |
| (0, 0, 0) | 2.6920 | 2.8905 | 2.9666 | 6.0146 | 6.1360 | 6.2232 |
| (0.5, 0, 0.25) | 2.6961 | 2.7287 | 2.8671 | 5.7798 | 6.1175 | 6.3735 |
| (0, 0, 0.5) | 2.7022 | 2.8875 | 2.9634 | 6.0159 | 6.1469 | 6.2189 |
| (0.5, 0, 0.5) | 2.6942 | 2.7217 | 2.8687 | 5.7816 | 6.1245 | 6.3681 |
| (0.417, 0, 0) | 2.6898 | 2.7568 | 2.8666 | 5.7940 | 6.1163 | 6.3644 |
| (0.417, 0, 0.25) | 2.6896 | 2.7514 | 2.8678 | 5.7955 | 6.1182 | 6.3638 |
| (0.417, 0, −0.25) | 2.6905 | 2.7476 | 2.8705 | 5.7959 | 6.1267 | 6.3532 |
| (0.417, 0, 0.5) | 2.6902 | 2.7419 | 2.8715 | 5.7974 | 6.1289 | 6.3524 |
| (0.5, 0.083, 0) | 2.6917 | 2.7461 | 2.8576 | 5.8002 | 6.1269 | 6.3712 |
| (0.5, 0.083, −0.25) | 2.6913 | 2.7380 | 2.8591 | 5.8017 | 6.1347 | 6.3623 |
| (0.5, 0.083, 0.25) | 2.6921 | 2.7394 | 2.8604 | 5.8018 | 6.1308 | 6.3703 |
| (0.5, 0.083, 0.5) | 2.6916 | 2.7310 | 2.8616 | 5.8032 | 6.1390 | 6.3631 |
| (0.417, −0.083, 0) | 2.7001 | 2.7383 | 2.8623 | 5.8094 | 6.1182 | 6.3590 |
| (0, 0.167, 0.5) | 2.6877 | 2.8560 | 2.9349 | 6.0232 | 6.1978 | 6.2331 |
| (0.417, −0.083, 0.25) | 2.6995 | 2.7311 | 2.8622 | 5.8109 | 6.1207 | 6.3502 |
| (0.417, −0.083, −0.25) | 2.6998 | 2.7326 | 2.8653 | 5.8112 | 6.1259 | 6.3557 |
| (0, 0.167, 0) | 2.6819 | 2.8623 | 2.9331 | 6.0263 | 6.1966 | 6.2356 |
| (0.417, −0.083, 0.5) | 2.6977 | 2.7258 | 2.8651 | 5.8127 | 6.1288 | 6.3460 |
| (0.167, 0, 0.5) | 2.6829 | 2.8663 | 2.9245 | 5.9628 | 6.1381 | 6.2360 |
| (0.167, 0.167, 0.5) | 2.6666 | 2.8273 | 2.9244 | 5.9921 | 6.2048 | 6.2603 |
| (0.417, 0.083, 0) | 2.6750 | 2.7793 | 2.8554 | 5.8213 | 6.1441 | 6.3582 |
| (0.417, 0.083, 0.25) | 2.6750 | 2.7724 | 2.8594 | 5.8223 | 6.1439 | 6.3585 |
| (0.417, 0.083, −0.25) | 2.6787 | 2.7657 | 2.8616 | 5.8224 | 6.1566 | 6.3535 |
| (0.417, 0.083, 0.5) | 2.6800 | 2.7587 | 2.8648 | 5.8235 | 6.1561 | 6.3589 |
| (0.167, 0, 0) | 2.6838 | 2.8811 | 2.9165 | 5.9623 | 6.1572 | 6.2047 |
| (0.167, 0.167, 0) | 2.6565 | 2.8474 | 2.9137 | 5.9960 | 6.2004 | 6.2660 |
| (0.333, 0, 0) | 2.6806 | 2.8047 | 2.8698 | 5.8385 | 6.1278 | 6.3289 |
| (0.333, 0, 0.25) | 2.6823 | 2.7969 | 2.8737 | 5.8393 | 6.1232 | 6.3384 |
| (0.333, 0, −0.25) | 2.6813 | 2.7917 | 2.8772 | 5.8402 | 6.1404 | 6.3183 |
| (0.333, 0, 0.5) | 2.6834 | 2.7844 | 2.8801 | 5.8410 | 6.1348 | 6.3298 |
| (0.333, −0.083, 0) | 2.7000 | 2.7744 | 2.8668 | 5.8471 | 6.1189 | 6.3260 |
| (0.25, 0, 0.5) | 2.6761 | 2.8322 | 2.8966 | 5.9018 | 6.1344 | 6.2993 |
| (0.333, −0.083, 0.25) | 2.7000 | 2.7674 | 2.8677 | 5.8482 | 6.1156 | 6.3248 |
| (0.333, −0.083, −0.25) | 2.6946 | 2.7699 | 2.8707 | 5.8491 | 6.1289 | 6.3220 |
| (0.333, −0.083, 0.5) | 2.6929 | 2.7636 | 2.8714 | 5.8502 | 6.1253 | 6.3224 |
| (0.25, 0, 0.25) | 2.6773 | 2.8444 | 2.8898 | 5.9002 | 6.1274 | 6.2932 |
| (0.25, 0, −0.25) | 2.6771 | 2.8429 | 2.8893 | 5.9020 | 6.1478 | 6.2823 |
| (0.5, 0.167, 0) | 2.6818 | 2.7633 | 2.8383 | 5.8614 | 6.1693 | 6.3628 |
| (0.5, 0.167, 0.5) | 2.6827 | 2.7472 | 2.8435 | 5.8621 | 6.1793 | 6.3521 |
| (0.25, −0.083, 0.5) | 2.6845 | 2.8196 | 2.8803 | 5.9069 | 6.1240 | 6.2915 |
| (0.333, 0.083, 0.5) | 2.6704 | 2.7914 | 2.8785 | 5.8675 | 6.1668 | 6.3524 |
| (0.333, 0.083, 0) | 2.6581 | 2.8239 | 2.8581 | 5.8666 | 6.1608 | 6.3313 |
| (0.333, 0.083, 0.25) | 2.6620 | 2.8110 | 2.8683 | 5.8668 | 6.1551 | 6.3402 |
| (0.333, 0.083, −0.25) | 2.6650 | 2.8007 | 2.8727 | 5.8673 | 6.1742 | 6.3296 |
| (0.25, −0.083, −0.25) | 2.6913 | 2.8266 | 2.8770 | 5.9066 | 6.1334 | 6.2776 |
| (0, 0.333, 0.5) | 2.6801 | 2.7950 | 2.8761 | 6.0564 | 6.2260 | 6.3157 |
| (0.25, −0.083, 0.25) | 2.6934 | 2.8250 | 2.8760 | 5.9043 | 6.1184 | 6.2850 |
| (0.25, 0, 0) | 2.6780 | 2.8626 | 2.8748 | 5.9005 | 6.1391 | 6.2767 |
| (0.167, 0.333, 0.5) | 2.6703 | 2.7734 | 2.8745 | 6.0424 | 6.2508 | 6.3176 |
| (0.25, −0.083, 0) | 2.6977 | 2.8335 | 2.8712 | 5.9041 | 6.1270 | 6.2728 |
| (0.167, −0.167, 0.5) | 2.6841 | 2.8431 | 2.8709 | 5.9864 | 6.1423 | 6.2690 |
| (0.333, 0.167, 0.5) | 2.6560 | 2.7820 | 2.8698 | 5.9185 | 6.2107 | 6.3611 |
| (0, 0.333, 0) | 2.6822 | 2.8082 | 2.8692 | 6.0615 | 6.2489 | 6.3097 |
| (0.167, 0.333, 0) | 2.6591 | 2.7976 | 2.8652 | 6.0511 | 6.2522 | 6.3354 |
| (0.167, −0.167, 0) | 2.7048 | 2.8507 | 2.8639 | 5.9834 | 6.1564 | 6.2384 |
| (0.333, −0.167, 0) | 2.7138 | 2.7459 | 2.8501 | 5.8930 | 6.1360 | 6.3213 |
| (0.333, −0.167, 0.5) | 2.6999 | 2.7432 | 2.8516 | 5.8950 | 6.1431 | 6.3100 |
| (0, 0.5, 0.5) | 2.6820 | 2.7628 | 2.8471 | 6.0864 | 6.2112 | 6.3333 |
| (0.333, 0.167, 0) | 2.6365 | 2.8215 | 2.8440 | 5.9201 | 6.2062 | 6.3422 |
| (0.333, 0.333, 0.5) | 2.6389 | 2.7503 | 2.8394 | 6.0257 | 6.2894 | 6.3563 |
| (0, 0.5, 0) | 2.6819 | 2.7879 | 2.8361 | 6.0957 | 6.2290 | 6.3220 |
| (0.333, 0.333, 0) | 2.6266 | 2.7762 | 2.8291 | 6.0378 | 6.2874 | 6.3622 |
| (0.167, 0.5, 0.5) | 2.6859 | 2.7502 | 2.8276 | 6.0916 | 6.2215 | 6.2747 |
| (0.167, −0.333, 0.5) | 2.6812 | 2.7785 | 2.8256 | 6.0577 | 6.1930 | 6.2768 |
| (0.167, −0.333, 0) | 2.7064 | 2.7884 | 2.8159 | 6.0542 | 6.1992 | 6.2935 |
| (0.167, 0.5, 0) | 2.6809 | 2.7809 | 2.8153 | 6.0952 | 6.2390 | 6.2783 |
| (0.5, 0.5, 0) | 2.6441 | 2.7384 | 2.8136 | 6.1090 | 6.2895 | 6.3828 |
| (0.5, 0.333, 0) | 2.6561 | 2.7636 | 2.8107 | 6.0283 | 6.2739 | 6.3585 |
| (0.5, 0.333, 0.5) | 2.6615 | 2.7535 | 2.8098 | 6.0163 | 6.2863 | 6.3389 |
| (0.333, 0.5, 0) | 2.6673 | 2.7508 | 2.8091 | 6.1037 | 6.2867 | 6.3170 |
| (0.333, −0.333, 0) | 2.7056 | 2.7454 | 2.8073 | 6.0409 | 6.2180 | 6.3108 |
| (0.333, 0.5, 0.5) | 2.6747 | 2.7382 | 2.8072 | 6.0877 | 6.2843 | 6.3150 |
| (0.5, 0.5, 0.5) | 2.6437 | 2.7345 | 2.8066 | 6.0839 | 6.3071 | 6.3790 |
| (0.333, −0.333, 0.5) | 2.7101 | 2.7370 | 2.8032 | 6.0345 | 6.2368 | 6.2898 |

BoltzTraP2 returned 2.9666 eV for the valence band's top and 5.7781 eV for the conduction band's bottom. Their difference is a gap of 2.812 eV, against 2.765 eV in the run that relaxed the cell, which had rVV10 and other settings. A semilocal gap is too narrow, and a hybrid functional widens it by mixing in exact exchange. In separate runs in our DFT code, the dielectric-dependent hybrid of r²SCAN made this state's gap 1.308 eV wider than r²SCAN did, so for transport the two sides were moved that much further apart. That matters only for carriers that heat excites across it, and leaves the masses as they are.

A series can swing between its points, so 40 further k-points beside the edges were calculated and kept out of the fit:

| k | V1 calculated | V1 fitted | C1 calculated | C1 fitted |
| --- | --- | --- | --- | --- |
| (−0.012, −0.007, 0.014) | 2.9663 | 2.9664 | 6.0144 | 6.0144 |
| (−0.009, 0.019, −0.079) | 2.9655 | 2.9655 | 6.0147 | 6.0147 |
| (0.032, −0.047, −0.048) | 2.9600 | 2.9587 | 6.0143 | 6.0135 |
| (0.059, 0.038, −0.205) | 2.9583 | 2.9606 | 6.0106 | 6.0102 |
| (−0.012, −0.007, −0.485) | 2.9633 | 2.9633 | 6.0156 | 6.0156 |
| (−0.009, 0.019, 0.421) | 2.9630 | 2.9629 | 6.0159 | 6.0157 |
| (0.032, −0.047, 0.452) | 2.9571 | 2.9567 | 6.0153 | 6.0142 |
| (0.059, 0.038, 0.296) | 2.9617 | 2.9610 | 6.0087 | 6.0097 |
| (−0.012, 0.159, 0.014) | 2.9335 | 2.9324 | 6.0251 | 6.0249 |
| (−0.009, 0.185, −0.079) | 2.9236 | 2.9237 | 6.0287 | 6.0286 |
| (0.032, 0.12, −0.048) | 2.9501 | 2.9523 | 6.0192 | 6.0200 |
| (0.059, 0.205, −0.205) | 2.9245 | 2.9283 | 6.0279 | 6.0274 |
| (−0.012, 0.159, −0.485) | 2.9345 | 2.9340 | 6.0228 | 6.0223 |
| (−0.009, 0.185, 0.421) | 2.9277 | 2.9262 | 6.0260 | 6.0257 |
| (0.032, 0.12, 0.452) | 2.9520 | 2.9530 | 6.0165 | 6.0178 |
| (0.059, 0.205, 0.296) | 2.9293 | 2.9301 | 6.0244 | 6.0256 |
| (0.155, −0.007, −0.485) | 2.9272 | 2.9274 | 5.9703 | 5.9698 |
| (0.158, 0.019, 0.421) | 2.9319 | 2.9309 | 5.9687 | 5.9691 |
| (0.199, −0.047, 0.452) | 2.9014 | 2.9023 | 5.9399 | 5.9400 |
| (0.226, 0.038, 0.296) | 2.9056 | 2.9035 | 5.9256 | 5.9257 |
| (0.322, −0.007, 0.014) | 2.8706 | 2.8699 | 5.8457 | 5.8457 |
| (0.325, 0.019, −0.079) | 2.8709 | 2.8700 | 5.8481 | 5.8481 |
| (0.365, −0.047, −0.048) | 2.8692 | 2.8697 | 5.8201 | 5.8201 |
| (0.392, 0.038, −0.205) | 2.8687 | 2.8688 | 5.8136 | 5.8136 |
| (0.322, −0.007, −0.485) | 2.8816 | 2.8816 | 5.8483 | 5.8482 |
| (0.325, 0.019, 0.421) | 2.8807 | 2.8806 | 5.8495 | 5.8495 |
| (0.365, −0.047, 0.452) | 2.8729 | 2.8729 | 5.8230 | 5.8230 |
| (0.392, 0.038, 0.296) | 2.8678 | 2.8680 | 5.8140 | 5.8140 |
| (0.488, −0.007, 0.014) | 2.8653 | 2.8654 | 5.7784 | 5.7784 |
| (0.491, 0.019, −0.079) | 2.8651 | 2.8651 | 5.7797 | 5.7797 |
| (−0.468, −0.047, −0.048) | 2.8621 | 2.8622 | 5.7891 | 5.7890 |
| (−0.441, 0.038, −0.205) | 2.8657 | 2.8656 | 5.7897 | 5.7896 |
| (0.488, −0.007, −0.485) | 2.8688 | 2.8687 | 5.7820 | 5.7820 |
| (0.491, 0.019, 0.421) | 2.8681 | 2.8682 | 5.7828 | 5.7828 |
| (−0.468, −0.047, 0.452) | 2.8666 | 2.8665 | 5.7922 | 5.7921 |
| (−0.441, 0.038, 0.296) | 2.8689 | 2.8689 | 5.7910 | 5.7910 |
| (0.488, 0.159, 0.014) | 2.8395 | 2.8395 | 5.8565 | 5.8564 |
| (0.491, 0.185, −0.079) | 2.8317 | 2.8337 | 5.8803 | 5.8804 |
| (−0.468, 0.12, −0.048) | 2.8519 | 2.8518 | 5.8218 | 5.8218 |
| (−0.441, 0.205, −0.205) | 2.8302 | 2.8332 | 5.8976 | 5.8985 |

Over all the bands, weighted by how near each level is to its edge, the root mean square miss is 1.3 meV. The series doesn't overshoot the calculated edges.

### Valleys and band edges

A valley is a minimum of a band's distance from the gap. Minima with a barrier of under 15 meV between them count as one valley, which is placed at a point of symmetry if it holds one, and its depth is that of its lowest point. These lie within 0.3 eV of their edge. Copies are those that symmetry makes, less any that are joined in that way, and more copies or bands hold more carriers at the same energy.

| Carriers | k | Depth (eV) | Copies | Bands |
| --- | --- | --- | --- | --- |
| holes | (0, 0, 0) | 0.000 | 1 | 1 |
| holes | (0, 0, 0) | 0.076 | 1 | 1 |
| holes | (0.3, −0.229, 0) | 0.249 | 2 | 1 |
| electrons | (0.5, 0, 0) | 0.000 | 1 | 1 |

The highest valence band is 0.16 eV wide among the calculated points, and the lowest conduction band 0.33 eV.

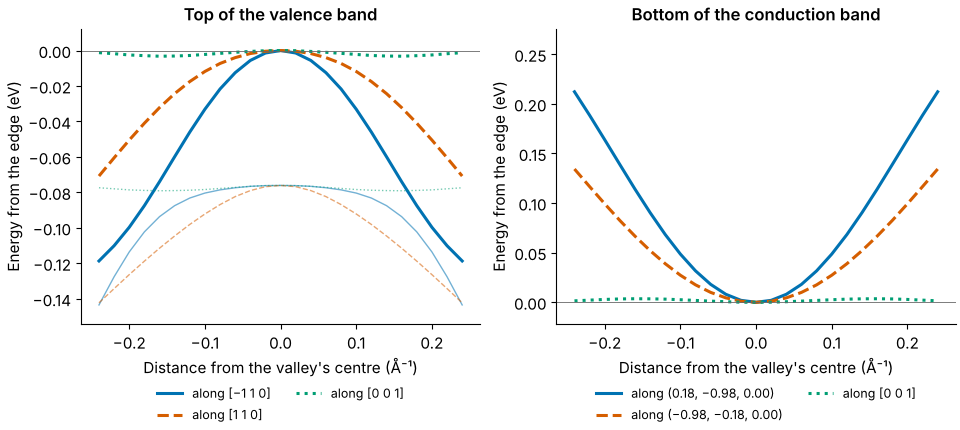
The interpolated bands of ZnSb12O19 (S153) near each edge, in r²SCAN, along the three principal axes of that side's conductivity. Thick lines are the band at the edge, and thin ones any of the next three that come into view. The two panels have their own scales.

The band at the holes' edge, in eV from that edge, through k = (0, 0, 0):

| Distance (Å⁻¹) | Along [−1 1 0] | Along [1 1 0] | Along [0 0 1] |
| --- | --- | --- | --- |
| −0.24 | −0.1187 | −0.0708 | −0.0012 |
| −0.22 | −0.1101 | −0.0605 | −0.0018 |
| −0.20 | −0.0997 | −0.0505 | −0.0025 |
| −0.18 | −0.0875 | −0.0410 | −0.0029 |
| −0.16 | −0.0740 | −0.0322 | −0.0032 |
| −0.14 | −0.0599 | −0.0243 | −0.0031 |
| −0.12 | −0.0460 | −0.0175 | −0.0028 |
| −0.10 | −0.0331 | −0.0118 | −0.0022 |
| −0.08 | −0.0217 | −0.0073 | −0.0016 |
| −0.06 | −0.0125 | −0.0040 | −0.0010 |
| −0.04 | −0.0056 | −0.0017 | −0.0005 |
| −0.02 | −0.0014 | −0.0004 | −0.0001 |
| 0.00 | 0.0000 | 0.0000 | 0.0000 |
| 0.02 | −0.0014 | −0.0004 | −0.0001 |
| 0.04 | −0.0056 | −0.0017 | −0.0005 |
| 0.06 | −0.0125 | −0.0040 | −0.0010 |
| 0.08 | −0.0217 | −0.0073 | −0.0016 |
| 0.10 | −0.0331 | −0.0118 | −0.0022 |
| 0.12 | −0.0460 | −0.0175 | −0.0028 |
| 0.14 | −0.0599 | −0.0243 | −0.0031 |
| 0.16 | −0.0740 | −0.0322 | −0.0032 |
| 0.18 | −0.0875 | −0.0410 | −0.0029 |
| 0.20 | −0.0997 | −0.0505 | −0.0025 |
| 0.22 | −0.1101 | −0.0605 | −0.0018 |
| 0.24 | −0.1187 | −0.0708 | −0.0012 |

Its rise is its mean move away from the gap at ±0.04 Å⁻¹, and a parabola has m/mₑ = 3.81 eV Å² × k² over that rise. These masses are the fitted series' at this one point, and the next section's average over all the warm carriers. A rise that is smaller than the fit's miss of 1.3 meV gives only a rough one.

| Along | Rise (meV) | Mass (mₑ) |
| --- | --- | --- |
| [−1 1 0] | 5.60 | 1.1 |
| [1 1 0] | 1.70 | 3.6 |
| [0 0 1] | 0.50 | 12 |

The band at the electrons' edge, in eV from that edge, through k = (0.5, 0, 0):

| Distance (Å⁻¹) | Along (0.18, −0.98, 0.00) | Along (−0.98, −0.18, 0.00) | Along [0 0 1] |
| --- | --- | --- | --- |
| −0.24 | 0.2122 | 0.1343 | 0.0014 |
| −0.22 | 0.1885 | 0.1166 | 0.0021 |
| −0.20 | 0.1638 | 0.0992 | 0.0028 |
| −0.18 | 0.1388 | 0.0824 | 0.0033 |
| −0.16 | 0.1140 | 0.0666 | 0.0035 |
| −0.14 | 0.0903 | 0.0520 | 0.0034 |
| −0.12 | 0.0682 | 0.0388 | 0.0031 |
| −0.10 | 0.0485 | 0.0272 | 0.0025 |
| −0.08 | 0.0316 | 0.0175 | 0.0018 |
| −0.06 | 0.0180 | 0.0099 | 0.0011 |
| −0.04 | 0.0080 | 0.0044 | 0.0005 |
| −0.02 | 0.0019 | 0.0010 | 0.0000 |
| 0.00 | −0.0001 | −0.0001 | −0.0001 |
| 0.02 | 0.0019 | 0.0010 | 0.0000 |
| 0.04 | 0.0080 | 0.0044 | 0.0005 |
| 0.06 | 0.0180 | 0.0099 | 0.0011 |
| 0.08 | 0.0316 | 0.0175 | 0.0018 |
| 0.10 | 0.0485 | 0.0272 | 0.0025 |
| 0.12 | 0.0682 | 0.0388 | 0.0031 |
| 0.14 | 0.0903 | 0.0520 | 0.0034 |
| 0.16 | 0.1140 | 0.0666 | 0.0035 |
| 0.18 | 0.1388 | 0.0824 | 0.0033 |
| 0.20 | 0.1638 | 0.0992 | 0.0028 |
| 0.22 | 0.1885 | 0.1166 | 0.0021 |
| 0.24 | 0.2122 | 0.1343 | 0.0014 |

Its rises and masses are found in the same way. A rise that is smaller than the fit's miss gives only a rough mass.

| Along | Rise (meV) | Mass (mₑ) |
| --- | --- | --- |
| (0.18, −0.98, 0.00) | 8.10 | 0.75 |
| (−0.98, −0.18, 0.00) | 4.50 | 1.4 |
| [0 0 1] | 0.60 | 10 |

### Effective masses

The mass that counts for conduction averages over every valley and band that the carriers occupy. With one time τ between collisions, σ = ne²τ/m, so the calculated σ/τ and n give the tensor 1/m without any knowledge of τ.

For holes at 300 K, BoltzTraP2 returned these densities and conductivities, with σ/τ in 10¹⁶ S/(m s):

| Fermi level into the band (eV) | Holes per cm³ | xx | xy | xz | yy | yz | zz |
| --- | --- | --- | --- | --- | --- | --- | --- |
| −0.240 | 1.24×10¹⁶ | 0.0139 | −0.0048 | 0.0000 | 0.0125 | 0.0000 | 0.0005 |
| −0.220 | 2.69×10¹⁶ | 0.0302 | −0.0103 | −0.0001 | 0.0272 | 0.0000 | 0.0011 |
| −0.200 | 5.83×10¹⁶ | 0.0655 | −0.0224 | −0.0002 | 0.0589 | 0.0000 | 0.0023 |
| −0.180 | 1.26×10¹⁷ | 0.1419 | −0.0486 | −0.0003 | 0.1276 | −0.0001 | 0.0050 |
| −0.160 | 2.74×10¹⁷ | 0.3073 | −0.1052 | −0.0007 | 0.2765 | −0.0001 | 0.0108 |
| −0.140 | 5.93×10¹⁷ | 0.6652 | −0.2278 | −0.0015 | 0.5986 | −0.0003 | 0.0233 |
| −0.120 | 1.28×10¹⁸ | 1.4379 | −0.4921 | −0.0033 | 1.2942 | −0.0006 | 0.0505 |
| −0.100 | 2.77×10¹⁸ | 3.0980 | −1.0591 | −0.0072 | 2.7900 | −0.0012 | 0.1093 |
| −0.080 | 5.95×10¹⁸ | 6.6287 | −2.2608 | −0.0153 | 5.9768 | −0.0023 | 0.2358 |
| −0.060 | 1.26×10¹⁹ | 13.9810 | −4.7447 | −0.0325 | 12.6380 | −0.0042 | 0.5064 |
| −0.040 | 2.63×10¹⁹ | 28.6571 | −9.6258 | −0.0671 | 26.0434 | −0.0057 | 1.0773 |
| −0.020 | 5.29×10¹⁹ | 55.7441 | −18.3478 | −0.1331 | 51.2178 | −0.0001 | 2.2509 |

Between those rows, the 1.0×10¹⁷ holes per cm³ of a net doping of 10¹⁷ have this σ/τ, in the same unit:

```
    0.112213    -0.038438    -0.000259
   -0.038438     0.100955    -0.000044
   -0.000259    -0.000044     0.003929
```

Dividing by ne²/mₑ = 0.2818, also in that unit, gives 1/m in 1/mₑ:

```
    0.39821    -0.13640    -0.00092
   -0.13640     0.35826    -0.00016
   -0.00092    -0.00016     0.01394
```

Its principal masses are 1.9 along [1 −1 0], 4.2 along [1 1 0] and over 30 along [0 0 1]. The conductivity mass of grains side by side is their harmonic mean, 3.89 mₑ. The Fermi level lies 0.186 eV from the edge, inside the gap, where one parabolic band of free electrons would hold 1.88×10¹⁶ per cm³. The density-of-states mass is therefore (1.00×10¹⁷/1.88×10¹⁶)^(2/3) = 3.05 mₑ.

With four different tenths of the k-points left out of the fit, though never the two at the edges, the conductivity mass is 3.884, 3.969, 3.869 and 3.895. Its largest change, 0.075 mₑ, is taken as the error from the sampling.

For electrons at 300 K, BoltzTraP2 returned these densities and conductivities, with σ/τ in 10¹⁶ S/(m s):

| Fermi level into the band (eV) | Electrons per cm³ | xx | xy | xz | yy | yz | zz |
| --- | --- | --- | --- | --- | --- | --- | --- |
| −0.220 | 1.08×10¹⁶ | 0.0201 | −0.0029 | 0.0000 | 0.0349 | −0.0001 | 0.0001 |
| −0.200 | 2.35×10¹⁶ | 0.0435 | −0.0063 | 0.0000 | 0.0757 | −0.0001 | 0.0002 |
| −0.180 | 5.09×10¹⁶ | 0.0942 | −0.0136 | 0.0000 | 0.1641 | −0.0003 | 0.0004 |
| −0.160 | 1.10×10¹⁷ | 0.2041 | −0.0295 | 0.0000 | 0.3555 | −0.0006 | 0.0008 |
| −0.140 | 2.39×10¹⁷ | 0.4418 | −0.0639 | 0.0000 | 0.7698 | −0.0013 | 0.0017 |
| −0.120 | 5.16×10¹⁷ | 0.9552 | −0.1381 | 0.0001 | 1.6644 | −0.0028 | 0.0038 |
| −0.100 | 1.11×10¹⁸ | 2.0592 | −0.2975 | 0.0001 | 3.5883 | −0.0060 | 0.0081 |
| −0.080 | 2.39×10¹⁸ | 4.4114 | −0.6366 | 0.0003 | 7.6887 | −0.0129 | 0.0171 |
| −0.060 | 5.06×10¹⁸ | 9.3285 | −1.3422 | 0.0005 | 16.2652 | −0.0274 | 0.0352 |
| −0.040 | 1.05×10¹⁹ | 19.2229 | −2.7495 | 0.0006 | 33.5450 | −0.0568 | 0.0686 |
| −0.020 | 2.07×10¹⁹ | 37.7833 | −5.3410 | −0.0002 | 66.0443 | −0.1134 | 0.1221 |
| 0.000 | 3.84×10¹⁹ | 68.8833 | −9.5253 | −0.0036 | 120.7840 | −0.2112 | 0.1886 |
| +0.020 | 6.51×10¹⁹ | 113.7620 | −15.1465 | −0.0124 | 200.5490 | −0.3581 | 0.2471 |

Between those rows, the 1.0×10¹⁷ electrons per cm³ of a net doping of 10¹⁷ have this σ/τ, in the same unit:

```
    0.1852    -0.0268     0.0000
   -0.0268     0.3226    -0.0005
    0.0000    -0.0005     0.0007
```

Dividing by ne²/mₑ = 0.2818, also in that unit, gives 1/m in 1/mₑ:

```
    0.657    -0.095     0.000
   -0.095     1.145    -0.002
    0.000    -0.002     0.003
```

Its principal masses are 0.86 along (−0.18, 0.98, 0.00), 1.6 along (0.98, 0.18, 0.00) and over 30 along [0 0 1]. The conductivity mass of grains side by side is their harmonic mean, 1.66 mₑ. The Fermi level lies 0.163 eV from the edge, inside the gap, where one parabolic band of free electrons would hold 4.67×10¹⁶ per cm³. The density-of-states mass is therefore (1.00×10¹⁷/4.67×10¹⁶)^(2/3) = 1.66 mₑ.

With four different tenths of the k-points left out of the fit, though never the two at the edges, the conductivity mass is 1.663, 1.660, 1.664 and 1.658. Its largest change, 0.0041 mₑ, is taken as the error from the sampling. BoltzTraP2's four fits and sums, for both carriers, took 8 s on 4 CPUs (AMD EPYC).

Hotter carriers reach further from the edge, where a band is no longer a parabola and other valleys begin:

| Carriers | T (K) | Lightest | Middle | Heaviest | Conductivity mass | Density-of-states mass |
| --- | --- | --- | --- | --- | --- | --- |
| holes | 300 | 1.94 | 4.16 | over 30 | 3.89 | 3.05 |
| holes | 600 | 3.92 | 6.82 | over 30 | 7.18 | 3.29 |
| holes | 900 | 6.47 | 10.7 | over 30 | 11.5 | 3.41 |
| electrons | 300 | 0.860 | 1.56 | over 30 | 1.66 | 1.66 |
| electrons | 600 | 1.09 | 2.08 | over 30 | 2.15 | 1.47 |
| electrons | 900 | 1.52 | 3.08 | over 30 | 3.04 | 1.47 |

### The undoped crystal

A band holds carriers as N = 2(m kT/2πħ²)^(3/2) levels at its edge would, with m the density-of-states mass above. Heat then excites nᵢ = √(N_c N_v) exp(−E_g/2kT) of each kind. The gap is 2.812 + 1.308 = 4.120 eV, with the correction from the dielectric-dependent hybrid of r²SCAN, and is kept at its value for atoms at rest. Hybrids differ in how much exact exchange they mix in, and so in the gap. In the calculation of this polymorph's optics, HSE06 widens it by 3.433 − 2.765 = 0.668 eV. That would multiply nᵢ at 300 K by exp((1.308 − 0.668) eV/2kT), which is about 2.4×10⁵, and shows how uncertain nᵢ is.

| T (K) | N_c (per cm³) | N_v (per cm³) | E_g/2kT | nᵢ (per cm³) | Fermi level above the valence top (eV) |
| --- | --- | --- | --- | --- | --- |
| 300 | 5.38×10¹⁹ | 1.34×10²⁰ | 79.67 | 2.12×10⁻¹⁵ | 2.072 |
| 600 | 1.27×10²⁰ | 4.23×10²⁰ | 39.84 | 1160 | 2.091 |
| 900 | 2.32×10²⁰ | 8.22×10²⁰ | 26.56 | 1.28×10⁹ | 2.109 |

### The Hall effect

With one kind of carrier alone, a Hall measurement gives n/r in place of the carriers' density n. With one time between collisions, the factor r is 1 for a single parabolic band, and departs from it where bands are warped or where light and heavy carriers conduct together. The sums were taken on a mesh of 75×63×25. For each carrier, S is the sum of v²(−∂f/∂E) along an axis, in 1/mₑ, and A is that of the slopes times the band's curvature in the plane of two axes, in 1/mₑ². For a field along axis 3, r₃ = A₁₂/(S₁S₂), and likewise for the others. None is given where the carriers would have to move along an axis with a mass over 3, since they would hop. A time that changes with energy would raise r. The fit and these sums took 10 s on 16 CPUs (AMD EPYC).

For electrons, axes 1, 2 and 3 lie along (0.18, −0.98, 0.00), (−0.98, −0.18, 0.00) and [0 0 1].

| T (K) | Per cm³ | S₁ | S₂ | S₃ | A₂₃ | A₁₃ | A₁₂ | r₃ |
| --- | --- | --- | --- | --- | --- | --- | --- | --- |
| 300 | 10¹⁷ | 1.163 | 0.6392 | 0.002600 | 0.001796 | 0.003707 | 0.7541 | 1.01 |
| 300 | 10¹⁹ | 1.155 | 0.6346 | 0.002336 | 0.001601 | 0.003338 | 0.7443 | 1.02 |
| 300 | 10²⁰ | 1.073 | 0.5857 | 9.943×10⁻⁴ | 5.744×10⁻⁴ | 0.001293 | 0.6436 | 1.02 |
| 600 | 10¹⁷ | 0.9123 | 0.4830 | 0.001619 | 6.456×10⁻⁴ | 7.754×10⁻⁴ | 0.5089 | 1.16 |
| 600 | 10¹⁹ | 0.9039 | 0.4778 | 0.001589 | 6.087×10⁻⁴ | 6.802×10⁻⁴ | 0.5007 | 1.16 |
| 600 | 10²⁰ | 0.8253 | 0.4284 | 0.001473 | 3.731×10⁻⁴ | −2.499×10⁻⁵ | 0.4267 | 1.21 |
| 900 | 10¹⁷ | 0.6556 | 0.3282 | 0.002395 | 4.321×10⁻⁴ | −2.295×10⁻⁴ | 0.3176 | 1.48 |
| 900 | 10¹⁹ | 0.6494 | 0.3244 | 0.002407 | 4.233×10⁻⁴ | −2.627×10⁻⁴ | 0.3126 | 1.49 |
| 900 | 10²⁰ | 0.5939 | 0.2905 | 0.002545 | 3.652×10⁻⁴ | −5.180×10⁻⁴ | 0.2696 | 1.58 |

### Limits

A mass's error bar is its largest change when a tenth of the k-points is left out of the fit. That covers the sampling alone, and not the functional or the model. Along [0 0 1] the electrons' mass is over 3, so their motion that way would be by hopping, and band transport's values along it aren't to be believed. Spin–orbit coupling is left out of S153, though heavy elements make up much of a band edge in the run that relaxed the cell, so that side's mass is uncertain. No Boltzmann mobility is given for holes. The holes' conductivity mass is over 3 electron masses, so they would go only about an atomic spacing between collisions, and band transport doesn't describe them. No Boltzmann mobility is given for electrons. It would need the static permittivity and the elastic constants of this cell from DFT. Whether the crystal can be doped is a question for its defects.

## Thermoelectric transport in ZnSb12O19 (S153)

The bands are VASP's, in r²SCAN, with a Hubbard U where the polymorph has one.

The values are those of state S153, which stands for the polymorph. The bands, and any rates of scattering, are those of the calculation of the carriers.

### From the bands alone

The Seebeck coefficient S is the mean entropy that a carrier takes with it, over its charge. It depends on how the time between collisions changes with energy, and not on its size, so with few carriers, all of one kind, the bands nearly settle it. Rigid bands are filled to each doping. Two simple models show how much it hangs on the scattering: one time for all carriers, and a rate in proportion to the density of states, as sound waves give. σ/τ is the conductivity for each second of that one time. A mean S is tr(σS)/tr σ, in which each direction counts by its conductivity, so off-diagonal terms can put it outside the three entries shown. The second model's rate can turn the sign of S, which is that model's doing and no prediction. Where heat excites about as many carriers as the doping gives, electrons and holes cancel in S, which then hangs on the gap and on the ratio of their times.

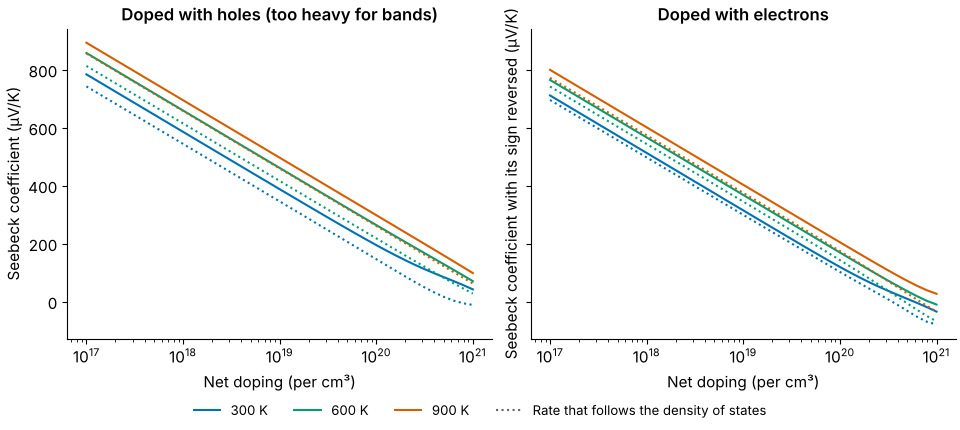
The Seebeck coefficient of ZnSb12O19 (S153) from its bands alone, for grains side by side. Solid lines give every carrier the same time between collisions, and dotted ones a rate of scattering in proportion to the density of states. Where the carriers are too heavy for bands, the values are only formal.

With holes, which are too heavy for band transport, so that these are formal values, BoltzTraP2's sums give the following, with S in μV/K:

| T (K) | Net doping per cm³ | Fermi level into the band (eV) | S xx | S yy | S zz | Mean S | Mean S in the second model | σ/τ (S/(m s)) |
| --- | --- | --- | --- | --- | --- | --- | --- | --- |
| 300 | 10¹⁷ | −0.186 | +777 | +799 | +905 | +784 | +743 | 7.24×10¹⁴ |
| 300 | 3×10¹⁷ | −0.158 | +683 | +704 | +810 | +690 | +648 | 2.17×10¹⁵ |
| 300 | 10¹⁸ | −0.126 | +579 | +600 | +707 | +586 | +544 | 7.23×10¹⁵ |
| 300 | 3×10¹⁸ | −0.098 | +484 | +506 | +612 | +491 | +450 | 2.17×10¹⁶ |
| 300 | 10¹⁹ | −0.066 | +381 | +403 | +507 | +388 | +346 | 7.17×10¹⁶ |
| 300 | 3×10¹⁹ | −0.036 | +287 | +309 | +411 | +294 | +251 | 2.11×10¹⁷ |
| 300 | 10²⁰ | 0.000 | +186 | +210 | +303 | +195 | +146 | 6.57×10¹⁷ |
| 300 | 3×10²⁰ | +0.041 | +103 | +129 | +198 | +115 | +53 | 1.62×10¹⁸ |
| 300 | 10²¹ | +0.101 | +39 | +40 | +87 | +42 | −12 | 3.28×10¹⁸ |
| 600 | 10¹⁷ | −0.432 | +852 | +863 | +928 | +858 | +813 | 3.92×10¹⁴ |
| 600 | 3×10¹⁷ | −0.375 | +757 | +768 | +833 | +763 | +719 | 1.18×10¹⁵ |
| 600 | 10¹⁸ | −0.313 | +653 | +664 | +729 | +660 | +615 | 3.92×10¹⁵ |
| 600 | 3×10¹⁸ | −0.256 | +559 | +570 | +635 | +565 | +520 | 1.18×10¹⁶ |
| 600 | 10¹⁹ | −0.193 | +455 | +466 | +531 | +461 | +416 | 3.90×10¹⁶ |
| 600 | 3×10¹⁹ | −0.136 | +361 | +371 | +436 | +367 | +322 | 1.16×10¹⁷ |
| 600 | 10²⁰ | −0.071 | +258 | +268 | +331 | +264 | +218 | 3.69×10¹⁷ |
| 600 | 3×10²⁰ | −0.007 | +166 | +173 | +232 | +171 | +124 | 9.83×10¹⁷ |
| 600 | 10²¹ | +0.079 | +69 | +64 | +121 | +70 | +28 | 2.27×10¹⁸ |
| 900 | 10¹⁷ | −0.699 | +890 | +892 | +950 | +893 | +856 | 2.45×10¹⁴ |
| 900 | 3×10¹⁷ | −0.614 | +795 | +797 | +855 | +799 | +762 | 7.36×10¹⁴ |
| 900 | 10¹⁸ | −0.521 | +691 | +694 | +752 | +695 | +658 | 2.45×10¹⁵ |
| 900 | 3×10¹⁸ | −0.435 | +597 | +599 | +657 | +600 | +563 | 7.35×10¹⁵ |
| 900 | 10¹⁹ | −0.342 | +493 | +495 | +553 | +497 | +459 | 2.44×10¹⁶ |
| 900 | 3×10¹⁹ | −0.256 | +398 | +400 | +458 | +402 | +365 | 7.26×10¹⁶ |
| 900 | 10²⁰ | −0.160 | +295 | +296 | +354 | +298 | +261 | 2.35×10¹⁷ |
| 900 | 3×10²⁰ | −0.069 | +200 | +200 | +258 | +203 | +166 | 6.47×10¹⁷ |
| 900 | 10²¹ | +0.044 | +96 | +91 | +151 | +98 | +62 | 1.63×10¹⁸ |

With four different tenths of the k-points left out of the fit, the mean S at 300 K and 10¹⁹ holes per cm³ is +387.4, +387.6, +387.8 and +387.6.

With electrons, BoltzTraP2's sums give the following, with S in μV/K:

| T (K) | Net doping per cm³ | Fermi level into the band (eV) | S xx | S yy | S zz | Mean S | Mean S in the second model | σ/τ (S/(m s)) |
| --- | --- | --- | --- | --- | --- | --- | --- | --- |
| 300 | 10¹⁷ | −0.163 | −709 | −713 | −622 | −711 | −696 | 1.69×10¹⁵ |
| 300 | 3×10¹⁷ | −0.134 | −615 | −619 | −527 | −617 | −601 | 5.08×10¹⁵ |
| 300 | 10¹⁸ | −0.103 | −511 | −515 | −424 | −513 | −497 | 1.69×10¹⁶ |
| 300 | 3×10¹⁸ | −0.074 | −416 | −420 | −329 | −418 | −403 | 5.07×10¹⁶ |
| 300 | 10¹⁹ | −0.041 | −313 | −316 | −225 | −315 | −299 | 1.68×10¹⁷ |
| 300 | 3×10¹⁹ | −0.008 | −218 | −222 | −132 | −220 | −205 | 4.97×10¹⁷ |
| 300 | 10²⁰ | +0.040 | −116 | −122 | −56 | −119 | −102 | 1.56×10¹⁸ |
| 300 | 3×10²⁰ | +0.118 | −30 | −46 | −196 | −40 | −12 | 3.62×10¹⁸ |
| 300 | 10²¹ | +0.245 | +121 | +20 | −129 | +35 | +79 | 3.76×10¹⁸ |
| 600 | 10¹⁷ | −0.369 | −756 | −770 | −855 | −765 | −742 | 1.31×10¹⁵ |
| 600 | 3×10¹⁷ | −0.313 | −661 | −675 | −760 | −670 | −647 | 3.94×10¹⁵ |
| 600 | 10¹⁸ | −0.250 | −558 | −572 | −657 | −566 | −544 | 1.31×10¹⁶ |
| 600 | 3×10¹⁸ | −0.193 | −463 | −477 | −564 | −472 | −449 | 3.93×10¹⁶ |
| 600 | 10¹⁹ | −0.130 | −359 | −373 | −466 | −368 | −345 | 1.30×10¹⁷ |
| 600 | 3×10¹⁹ | −0.069 | −264 | −279 | −387 | −273 | −249 | 3.82×10¹⁷ |
| 600 | 10²⁰ | +0.005 | −158 | −175 | −331 | −169 | −143 | 1.18×10¹⁸ |
| 600 | 3×10²⁰ | +0.094 | −57 | −85 | −297 | −76 | −42 | 2.74×10¹⁸ |
| 600 | 10²¹ | +0.232 | +51 | +1 | −169 | +10 | +69 | 3.55×10¹⁸ |
| 900 | 10¹⁷ | −0.601 | −787 | −806 | −1003 | −800 | −772 | 9.26×10¹⁴ |
| 900 | 3×10¹⁷ | −0.516 | −693 | −711 | −908 | −705 | −678 | 2.78×10¹⁵ |
| 900 | 10¹⁸ | −0.422 | −589 | −607 | −804 | −601 | −574 | 9.25×10¹⁵ |
| 900 | 3×10¹⁸ | −0.337 | −494 | −512 | −710 | −507 | −479 | 2.77×10¹⁶ |
| 900 | 10¹⁹ | −0.243 | −390 | −409 | −607 | −403 | −375 | 9.17×10¹⁶ |
| 900 | 3×10¹⁹ | −0.155 | −295 | −314 | −516 | −308 | −280 | 2.69×10¹⁷ |
| 900 | 10²⁰ | −0.053 | −191 | −211 | −419 | −205 | −174 | 8.33×10¹⁷ |
| 900 | 3×10²⁰ | +0.055 | −94 | −118 | −330 | −112 | −75 | 2.00×10¹⁸ |
| 900 | 10²¹ | +0.208 | −13 | −28 | −211 | −27 | +34 | 3.27×10¹⁸ |

With four different tenths of the k-points left out of the fit, the mean S at 300 K and 10¹⁹ electrons per cm³ is −314.7, −314.5, −314.5 and −314.5.

### Limits

The error bar on a Seebeck coefficient from the bands alone is its largest change when a tenth of the k-points is left out of the fit. That covers the sampling alone, and not the functional or the model. Along [0 0 1] the electrons' mass is over 3, so their motion that way would be by hopping, and band transport's values along it aren't to be believed. Spin–orbit coupling is left out of S153, though heavy elements make up much of a band edge in the run that relaxed the cell, so that side's mass is uncertain. No power factor is given for holes. The holes' conductivity mass is over 3 electron masses, so they would go only about an atomic spacing between collisions, and band transport doesn't describe them. No power factor is given for electrons. It would need the static permittivity and the elastic constants of this cell from DFT. The holes are so heavy that they may hop, and the Seebeck coefficient of a band then doesn't apply. The bands are taken as rigid, and as they are at 0 K. Whether the crystal can be doped so far, or survives these temperatures, isn't decided here.
